# Simulated properties of Os5Pd3, polymorph S5

Os5Pd3 is treated as an alloy, with no charges. A structure search gave the polymorphs and their orderings their names. “The learned potential” is the interatomic potential of that search. PET-MAD and PET-OMat are open learned potentials, and are named wherever they're used. Our DFT code, like VASP, is a plane-wave DFT code. These logs supplement a report on the compound, whose other calculations supply the inputs that aren't derived here.

S5, an ordered state, as relaxed in r²SCAN+rVV10 with no U, in fractional coordinates:
R3m; a 2.733, b 2.733, c 105.675, α 90.0, β 90.0, γ 120.0
Pd 3a 0.667 0.333 0.100
Pd 3a 0.667 0.333 0.144
Pd 3a 0.000 0.000 0.122
Pd 3a 0.333 0.667 0.079
Pd 3a 0.000 0.000 0.057
Pd 3a 0.333 0.667 0.035
Os 3a 0.333 0.667 0.267
Os 3a 0.000 0.000 0.328
Os 3a 0.333 0.667 0.307
Os 3a 0.000 0.000 0.287
Os 3a 0.333 0.667 0.185
Os 3a 0.000 0.000 0.246
Os 3a 0.333 0.667 0.226
Os 3a 0.000 0.000 0.205
Os 3a 0.000 0.000 0.165
Os 3a 0.667 0.333 0.014
Os has 12 neighbours at 2.63–2.75 Å; Pd has 12 neighbours at 2.72–2.80 Å.

A calculation below may use another cell or other axes, or relax the structure again.

## Charges and bonding of Os5Pd3 in polymorph S5

It is one ordered structure, in space group R3m.

Bader's analysis divides space at the surfaces across which the electron density has no gradient, so that each nucleus has a basin. The basins were found in the density of all electrons, rebuilt from the projector-augmented waves, with the weights of Yu and Trinkle in critic2. The smooth valence density was then added up in them, since a grid can't resolve the cusps at the nuclei.

The cell has 16 atoms, and these vectors in Å, which fix the axes x, y and z and all fractional coordinates: a₁ = (-2.7332, 0.0000, 0.0000); a₂ = (1.3666, -2.3670, 0.0000); a₃ = (1.3666, 0.7890, 35.2252). The density is that of r²SCAN+rVV10 in VASP at 600 eV, on a 14×14×1 mesh of k-points, and is tabulated on a grid of 40×40×512 points.

```
       N       E                     dE             d eps       ncg     rms          rms(c)
DAV:   1     0.603938449931E+04    0.60394E+04   -0.18117E+05 17634   0.246E+03
DAV:   2    -0.210138031079E+02   -0.60604E+04   -0.58354E+04 17098   0.103E+03
DAV:   3    -0.782160980097E+03   -0.76115E+03   -0.72221E+03 28292   0.403E+02
DAV:   4    -0.839947596386E+03   -0.57787E+02   -0.54662E+02 28948   0.122E+02
DAV:   5    -0.846995764552E+03   -0.70482E+01   -0.67081E+01 29260   0.264E+01
DAV:   6    -0.848442372103E+03   -0.14466E+01   -0.13659E+01 29711   0.870E+00    0.234E+02
DAV:   7    -0.674178769836E+03    0.17426E+03   -0.60746E+01 23644   0.526E+01    0.202E+02
DAV:   8    -0.793664932787E+03   -0.11949E+03   -0.23239E+02 29476   0.961E+01    0.200E+02
DAV:   9    -0.674971553976E+03    0.11869E+03   -0.24607E+02 25491   0.569E+01    0.117E+02
DAV:  10    -0.670620715982E+03    0.43508E+01   -0.15356E+02 25863   0.448E+01    0.696E+01
DAV:  11    -0.676319789955E+03   -0.56991E+01   -0.63627E+01 24263   0.283E+01    0.334E+01
DAV:  12    -0.673743181893E+03    0.25766E+01   -0.13643E+01 27244   0.148E+01    0.341E+01
DAV:  13    -0.667621283397E+03    0.61219E+01   -0.93192E+00 26652   0.225E+01    0.338E+01
DAV:  14    -0.669286311483E+03   -0.16650E+01   -0.14941E+01 26772   0.252E+01    0.278E+01
DAV:  15    -0.668032750647E+03    0.12536E+01   -0.33058E+00 23772   0.665E+00    0.263E+01
DAV:  16    -0.667981786349E+03    0.50964E-01   -0.74214E-01 27380   0.366E+00    0.250E+01
DAV:  17    -0.666836068819E+03    0.11457E+01   -0.11023E+00 25372   0.384E+00    0.221E+01
DAV:  18    -0.664756491910E+03    0.20796E+01   -0.21071E+01 25716   0.168E+01    0.125E+01
DAV:  19    -0.665631204759E+03   -0.87471E+00   -0.20254E+00 26084   0.746E+00    0.124E+01
DAV:  20    -0.665686803987E+03   -0.55599E-01   -0.31416E-01 29463   0.347E+00    0.120E+01
DAV:  21    -0.665785848013E+03   -0.99044E-01   -0.33837E-01 27396   0.363E+00    0.984E+00
DAV:  22    -0.665570367647E+03    0.21548E+00   -0.16959E-01 24716   0.328E+00    0.874E+00
DAV:  23    -0.665130825105E+03    0.43954E+00   -0.17090E-01 25556   0.345E+00    0.736E+00
DAV:  24    -0.664685826819E+03    0.44500E+00   -0.27125E-01 26516   0.445E+00    0.536E+00
DAV:  25    -0.664489845558E+03    0.19598E+00   -0.17976E-01 27351   0.283E+00    0.436E+00
DAV:  26    -0.664442812896E+03    0.47033E-01   -0.29839E-02 28980   0.910E-01    0.385E+00
DAV:  27    -0.664440514583E+03    0.22983E-02   -0.23292E-02 23187   0.912E-01    0.399E+00
DAV:  28    -0.664373031603E+03    0.67483E-01   -0.81053E-02 28140   0.135E+00    0.299E+00
DAV:  29    -0.664366012898E+03    0.70187E-02   -0.10461E-02 23633   0.439E-01    0.269E+00
DAV:  30    -0.664365965313E+03    0.47585E-04   -0.15398E-03 24588   0.162E-01    0.266E+00
DAV:  31    -0.664378524413E+03   -0.12559E-01   -0.88428E-03 28189   0.496E-01    0.287E+00
DAV:  32    -0.664327790348E+03    0.50734E-01   -0.10689E-01 28268   0.164E+00    0.159E+00
DAV:  33    -0.664328147502E+03   -0.35715E-03   -0.12525E-01 26554   0.187E+00    0.154E+00
DAV:  34    -0.664337522630E+03   -0.93751E-02   -0.18233E-02 27076   0.607E-01    0.200E+00
DAV:  35    -0.664327127360E+03    0.10395E-01   -0.46381E-03 23712   0.384E-01    0.172E+00
DAV:  36    -0.664325430094E+03    0.16973E-02   -0.17811E-03 28780   0.197E-01    0.157E+00
DAV:  37    -0.664322819484E+03    0.26106E-02   -0.13851E-03 25371   0.120E-01    0.147E+00
DAV:  38    -0.664320469468E+03    0.23500E-02   -0.16424E-02 28300   0.628E-01    0.118E+00
DAV:  39    -0.664313011236E+03    0.74582E-02   -0.33477E-02 29818   0.586E-01    0.665E-01
DAV:  40    -0.664315077294E+03   -0.20661E-02   -0.34660E-03 23452   0.243E-01    0.562E-01
DAV:  41    -0.664315004003E+03    0.73292E-04   -0.89610E-03 24674   0.462E-01    0.487E-01
DAV:  42    -0.664314406036E+03    0.59797E-03   -0.11012E-02 24268   0.554E-01    0.298E-01
DAV:  43    -0.664314639805E+03   -0.23377E-03   -0.13307E-03 25540   0.188E-01    0.287E-01
DAV:  44    -0.664314610871E+03    0.28934E-04   -0.13474E-04 23119   0.615E-02    0.279E-01
DAV:  45    -0.664314605987E+03    0.48844E-05   -0.11186E-04 13716   0.597E-02    0.284E-01
DAV:  46    -0.664314025620E+03    0.58037E-03   -0.89668E-04 24252   0.136E-01    0.204E-01
DAV:  47    -0.664314219004E+03   -0.19338E-03   -0.16555E-04 23306   0.616E-02    0.219E-01
DAV:  48    -0.664314056766E+03    0.16224E-03   -0.75178E-05 13892   0.541E-02    0.177E-01
DAV:  49    -0.664314124660E+03   -0.67894E-04   -0.54295E-05 18623   0.319E-02    0.180E-01
DAV:  50    -0.664314016765E+03    0.10790E-03   -0.10088E-04 20668   0.660E-02    0.140E-01
DAV:  51    -0.664313997897E+03    0.18868E-04   -0.11208E-05 10346   0.247E-02    0.127E-01
DAV:  52    -0.664314006429E+03   -0.85314E-05   -0.97901E-06 10364   0.241E-02    0.128E-01
DAV:  53    -0.664313952160E+03    0.54269E-04   -0.22665E-05  9923   0.281E-02    0.102E-01
DAV:  54    -0.664313891840E+03    0.60320E-04   -0.83951E-05 12292   0.322E-02    0.563E-02
DAV:  55    -0.664313899583E+03   -0.77430E-05   -0.25375E-05 15587   0.173E-02    0.457E-02
DAV:  56    -0.664313898831E+03    0.75212E-06   -0.24716E-06  9540   0.107E-02
   1 F= -.66431390E+03 E0= -.66426496E+03  d E =-.978863E-01
```

This is critic2's table, with the atoms in order of atomic number. Volumes are in bohr³, each of 0.14818 Å³. The last column has the valence electrons in each basin, and the columns cp, ncp and mult, which label the sites, aren't used. Nor are Pop and Lap, the sums of the whole density and its Laplacian, which the cusps spoil.

```
* Integrated atomic properties
# Integrable properties 1 to 4
# Id   cp   ncp   Name  Z   mult     Volume            Pop             Lap          electrons
  1    1    1      Pd   46  --   9.94772383E+01  4.44264083E+01 -8.59835011E-02  1.79987215E+01
  2    2    2      Pd   46  --   9.76845439E+01  4.43700421E+01 -1.58097482E-01  1.80691739E+01
  3    3    3      Pd   46  --   1.00765857E+02  5.06766530E+01  1.35255604E-01  1.80294936E+01
  4    4    4      Pd   46  --   9.95682267E+01  4.44681504E+01 -1.29481900E-01  1.80000423E+01
  5    5    5      Pd   46  --   1.00443354E+02  4.42824309E+01  2.53693939E-01  1.80346818E+01
  6    6    6      Pd   46  --   9.61057000E+01  4.44621060E+01 -1.43893920E-01  1.80613843E+01
  7    7    7      Os   76  --   9.39022153E+01  7.54209964E+01 -7.50797398E-03  1.59959790E+01
  8    8    8      Os   76  --   9.24031421E+01  7.32627928E+01 -2.42171169E-04  1.59542290E+01
  9    9    9      Os   76  --   9.45322569E+01  7.19326754E+01 -1.11066025E-02  1.60141628E+01
  10   10   10     Os   76  --   9.43726769E+01  7.19493404E+01  1.10243676E-02  1.60013954E+01
  11   11   11     Os   76  --   9.24056180E+01  7.39666611E+01  1.74982533E-02  1.59544162E+01
  12   12   12     Os   76  --   9.38349200E+01  7.78468315E+01 -5.92784100E-03  1.59952635E+01
  13   13   13     Os   76  --   9.43903707E+01  7.29427776E+01  5.44247308E-02  1.60018061E+01
  14   14   14     Os   76  --   9.45395285E+01  7.21156191E+01 -5.48010839E-02  1.60139774E+01
  15   15   15     Os   76  --   9.72350402E+01  6.97786010E+01  8.62832681E-02  1.59372383E+01
  16   16   16     Os   76  --   9.62394686E+01  7.46485170E+01  3.88623139E-02  1.59380357E+01
------------------------------------------------------------------------------------------------
  Sum                            1.53790016E+03  1.00655060E+03 -3.76038090E-12  2.68000001E+02
```

critic2 took 2.5 s, reading the grids included, with 16 threads (AMD EPYC).

The basins hold 268.000 of the cell's 268 valence electrons, and fill 227.89 of its 227.89 Å³. An atom's charge is the valence count that the calculation gives it, less the electrons N in its basin. Its radius is that of a sphere of the basin's volume.

| Site | Atoms | Fractional position | Valence | N | Charge (e) | Volume (Å³) | Radius (Å) |
| --- | --- | --- | --- | --- | --- | --- | --- |
| Pd1 | 1 | 0.534 0.767 0.300 | 18 | 17.999 | +0.001 | 14.74 | 1.52 |
| Pd2 | 1 | 0.621 0.810 0.431 | 18 | 18.069 | -0.069 | 14.48 | 1.51 |
| Pd3 | 1 | 0.244 0.122 0.365 | 18 | 18.029 | -0.029 | 14.93 | 1.53 |
| Pd4 | 1 | 0.824 0.412 0.236 | 18 | 18.000 | 0.000 | 14.75 | 1.52 |
| Pd5 | 1 | 0.114 0.057 0.171 | 18 | 18.035 | -0.035 | 14.88 | 1.53 |
| Pd6 | 1 | 0.737 0.369 0.106 | 18 | 18.061 | -0.061 | 14.24 | 1.50 |
| Os1 | 1 | 0.200 0.600 0.800 | 16 | 15.996 | +0.004 | 13.91 | 1.49 |
| Os2 | 1 | 0.656 0.328 0.984 | 16 | 15.954 | +0.046 | 13.69 | 1.48 |
| Os3 | 1 | 0.282 0.641 0.922 | 16 | 16.014 | -0.014 | 14.01 | 1.50 |
| Os4 | 1 | 0.574 0.287 0.861 | 16 | 16.001 | -0.001 | 13.98 | 1.49 |
| Os5 | 1 | 0.037 0.518 0.555 | 16 | 15.954 | +0.046 | 13.69 | 1.48 |
| Os6 | 1 | 0.492 0.246 0.739 | 16 | 15.995 | +0.005 | 13.90 | 1.49 |
| Os7 | 1 | 0.118 0.559 0.677 | 16 | 16.002 | -0.002 | 13.99 | 1.49 |
| Os8 | 1 | 0.411 0.205 0.616 | 16 | 16.014 | -0.014 | 14.01 | 1.50 |
| Os9 | 1 | 0.330 0.165 0.495 | 16 | 15.937 | +0.063 | 14.41 | 1.51 |
| Os10 | 1 | 0.362 0.681 0.043 | 16 | 15.938 | +0.062 | 14.26 | 1.50 |

For an error bar the charges were found again in r²SCAN with lighter settings: 500 eV, a 10×10×1 mesh, a grid of 36×36×432 points and no rVV10.

```
* Integrated atomic properties
# Integrable properties 1 to 4
# Id   cp   ncp   Name  Z   mult     Volume            Pop             Lap          electrons
  1    1    1      Pd   46  --   9.94858217E+01  4.44273297E+01 -4.32876065E-02  1.79987244E+01
  2    2    2      Pd   46  --   9.76593198E+01  4.55555338E+01  2.17832050E-01  1.80671454E+01
  3    3    3      Pd   46  --   1.00794348E+02  4.45509400E+01 -3.74545882E-01  1.80306489E+01
  4    4    4      Pd   46  --   9.95871578E+01  4.70304773E+01 -1.71482516E-01  1.80039339E+01
  5    5    5      Pd   46  --   1.00492806E+02  6.06023677E+01 -1.38797381E+00  1.80337264E+01
  6    6    6      Pd   46  --   9.60259628E+01  4.44491637E+01  1.53810010E+00  1.80587142E+01
  7    7    7      Os   76  --   9.39170823E+01  6.90051201E+01  9.63090732E-02  1.59964676E+01
  8    8    8      Os   76  --   9.23711115E+01  7.75746764E+01  4.98608055E-02  1.59534016E+01
  9    9    9      Os   76  --   9.45608656E+01  7.28610518E+01 -8.19437284E-02  1.60146300E+01
  10   10   10     Os   76  --   9.43856682E+01  7.15425286E+01 -3.14740808E-02  1.60030305E+01
  11   11   11     Os   76  --   9.23866386E+01  6.93179870E+01  1.63065190E-01  1.59541634E+01
  12   12   12     Os   76  --   9.38537045E+01  8.43440398E+01  2.46477202E-03  1.59958807E+01
  13   13   13     Os   76  --   9.43876052E+01  7.42858382E+01  1.24021186E-02  1.60026804E+01
  14   14   14     Os   76  --   9.45598399E+01  7.25646736E+01  3.87737587E-02  1.60139217E+01
  15   15   15     Os   76  --   9.71982622E+01  9.74651271E+01 -1.21666295E-01  1.59356788E+01
  16   16   16     Os   76  --   9.62339638E+01  6.96760114E+01  9.35660539E-02  1.59372566E+01
------------------------------------------------------------------------------------------------
  Sum                            1.53790016E+03  1.04525287E+03  1.82269477E-12  2.68000004E+02
```

critic2 took 1.8 s, reading the grids included, with 16 threads (AMD EPYC).

The error bar is the size of the change in each element's mean. It covers the settings, but neither the functional nor the choice of how to divide space.

| Element | First run (e) | Lighter settings (e) | ± |
| --- | --- | --- | --- |
| Os | +0.019 | +0.019 | 0.000 |
| Pd | -0.032 | -0.032 | 0.000 |

Hirshfeld's rule divides space otherwise. It shares the density at each point among the atoms in proportion to their free, neutral densities, and usually gives smaller charges. Here it was applied to the smooth valence density of the first run.

```
* Integrated atomic properties
# Integrable properties 1 to 4
# Id   cp   ncp   Name  Z   mult     Volume            Pop             Lap          electrons
  1    1    1      Pd   46  --   9.95005428E+01  4.44274537E+01  6.05819057E-03  1.79997520E+01
  2    2    2      Pd   46  --   9.43584419E+01  4.41988853E+01 -6.00484000E-01  1.78962230E+01
  3    3    3      Pd   46  --   1.00294780E+02  5.06598619E+01 -3.68637291E-02  1.80127142E+01
  4    4    4      Pd   46  --   9.95665647E+01  4.44683011E+01  1.03250120E-04  1.80001439E+01
  5    5    5      Pd   46  --   9.98896230E+01  4.42616866E+01 -3.30655493E-02  1.80139605E+01
  6    6    6      Pd   46  --   9.29661357E+01  4.42932729E+01 -6.28304517E-01  1.78905380E+01
  7    7    7      Os   76  --   9.39617024E+01  7.54244351E+01  1.99397981E-03  1.59994101E+01
  8    8    8      Os   76  --   9.30250749E+01  7.32999468E+01  3.25024205E-02  1.59913363E+01
  9    9    9      Os   76  --   9.43712768E+01  7.19233114E+01 -7.95955779E-03  1.60048034E+01
  10   10   10     Os   76  --   9.43355573E+01  7.19474698E+01  8.86422891E-04  1.59995341E+01
  11   11   11     Os   76  --   9.30414621E+01  7.40029961E+01  3.29970463E-02  1.59906916E+01
  12   12   12     Os   76  --   9.39073903E+01  7.78509159E+01 -1.11954687E-03  1.59993405E+01
  13   13   13     Os   76  --   9.43518584E+01  7.29408293E+01  1.86520838E-03  1.59998637E+01
  14   14   14     Os   76  --   9.43618944E+01  7.21052818E+01 -8.98064932E-03  1.60036530E+01
  15   15   15     Os   76  --   1.00516741E+02  6.99374197E+01  6.04828226E-01  1.60979133E+01
  16   16   16     Os   76  --   9.94511117E+01  7.48085355E+01  6.35542806E-01  1.61001234E+01
------------------------------------------------------------------------------------------------
  Sum                            1.53790016E+03  1.00655060E+03 -8.35455038E-11  2.68000001E+02
```

critic2 took 9.0 s, reading the grids included, with 16 threads (AMD EPYC).

| Element | Valence | Mean N | Hirshfeld charge (e) | Bader charge (e) |
| --- | --- | --- | --- | --- |
| Os | 16 | 16.019 | -0.019 | +0.019 |
| Pd | 18 | 17.969 | +0.031 | -0.032 |

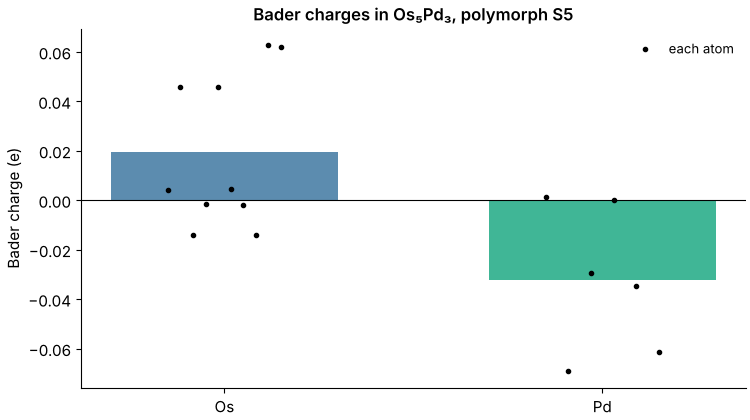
The Bader charge of each atom (dots) and each element's mean (bars).

Neighbours are pairs with no third atom in the sphere that they span, and within 1.2 times either atom's nearest distance, with each distance scaled by the two covalent radii. A contact with under a fifth of the density of the densest one between the same elements is left out, as is one whose line dips twice. Along each pair's straight line the density of all electrons was interpolated, and its least value found. That lies close to the bond critical point of an unbent bond. It is low where closed shells touch, and higher where electrons are shared. Its place divides the distance into two radii.

| Pair | Distance (Å) | In the cell | Least density (e/Å³) | First radius (Å) | Second radius (Å) |
| --- | --- | --- | --- | --- | --- |
| Os10–Os2 | 2.626 | 3 | 0.554 | 1.31 | 1.31 |
| Os5–Os9 | 2.629 | 3 | 0.549 | 1.31 | 1.31 |
| Os1–Os6 | 2.666 | 3 | 0.511 | 1.33 | 1.33 |
| Os6–Os7 | 2.669 | 3 | 0.508 | 1.33 | 1.33 |
| Os5–Os8 | 2.670 | 3 | 0.507 | 1.33 | 1.33 |
| Os1–Os4 | 2.671 | 3 | 0.506 | 1.34 | 1.34 |
| Os2–Os3 | 2.673 | 3 | 0.504 | 1.34 | 1.34 |
| Os3–Os4 | 2.680 | 3 | 0.496 | 1.34 | 1.34 |
| Os7–Os8 | 2.683 | 3 | 0.493 | 1.34 | 1.34 |
| Os1–Os1 | 2.733 | 3 | 0.447 | 1.37 | 1.37 |
| Os2–Os2 | 2.733 | 3 | 0.448 | 1.37 | 1.37 |
| Os3–Os3 | 2.733 | 3 | 0.447 | 1.37 | 1.37 |
| Os4–Os4 | 2.733 | 3 | 0.447 | 1.37 | 1.37 |
| Os5–Os5 | 2.733 | 3 | 0.447 | 1.37 | 1.37 |
| Os6–Os6 | 2.733 | 3 | 0.447 | 1.37 | 1.37 |
| Os7–Os7 | 2.733 | 3 | 0.447 | 1.37 | 1.37 |
| Os8–Os8 | 2.733 | 3 | 0.447 | 1.37 | 1.37 |
| Os9–Os9 | 2.733 | 3 | 0.448 | 1.37 | 1.37 |
| Os10–Os10 | 2.733 | 3 | 0.448 | 1.37 | 1.37 |
| Os10–Pd6 | 2.718 | 3 | 0.383 | 1.36 | 1.36 |
| Os9–Pd2 | 2.754 | 3 | 0.355 | 1.38 | 1.38 |
| Pd1–Pd1 | 2.733 | 3 | 0.304 | 1.37 | 1.37 |
| Pd2–Pd2 | 2.733 | 3 | 0.307 | 1.37 | 1.37 |
| Pd3–Pd3 | 2.733 | 3 | 0.305 | 1.37 | 1.37 |
| Pd4–Pd4 | 2.733 | 3 | 0.304 | 1.37 | 1.37 |
| Pd5–Pd5 | 2.733 | 3 | 0.305 | 1.37 | 1.37 |
| Pd6–Pd6 | 2.733 | 3 | 0.308 | 1.37 | 1.37 |
| Pd1–Pd4 | 2.766 | 3 | 0.287 | 1.38 | 1.38 |
| Pd1–Pd3 | 2.778 | 3 | 0.281 | 1.39 | 1.39 |
| Pd4–Pd5 | 2.780 | 3 | 0.279 | 1.39 | 1.39 |
| Pd5–Pd6 | 2.781 | 3 | 0.280 | 1.39 | 1.39 |
| Pd2–Pd3 | 2.799 | 3 | 0.271 | 1.40 | 1.40 |

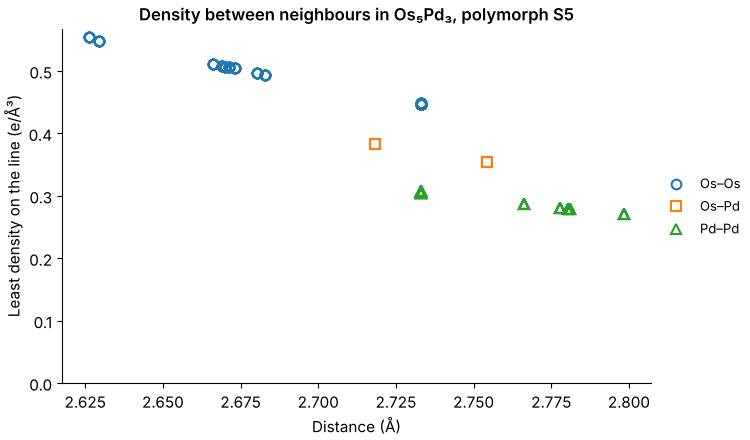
The least electron density on the straight line between each pair of neighbours, against their distance.

This is the density in e/Å³ along the densest contact of each pair of elements, against the share of the way from the first atom to the second.

| Share | Os–Os, 2.63 Å | Os–Pd, 2.72 Å | Pd–Pd, 2.73 Å |
| --- | --- | --- | --- |
| 0.15 | 26.7 | 23.3 | 14.7 |
| 0.20 | 9.85 | 8.82 | 8.17 |
| 0.25 | 4.51 | 3.92 | 3.71 |
| 0.30 | 2.14 | 1.79 | 1.66 |
| 0.35 | 1.15 | 0.915 | 0.823 |
| 0.40 | 0.75 | 0.563 | 0.478 |
| 0.45 | 0.593 | 0.422 | 0.344 |
| 0.50 | 0.554 | 0.383 | 0.308 |
| 0.55 | 0.599 | 0.414 | 0.344 |
| 0.60 | 0.761 | 0.539 | 0.478 |
| 0.65 | 1.16 | 0.872 | 0.823 |
| 0.70 | 2.15 | 1.7 | 1.66 |
| 0.75 | 4.51 | 3.73 | 3.71 |
| 0.80 | 9.83 | 8.15 | 8.17 |
| 0.85 | 26.7 | 14.6 | 14.7 |

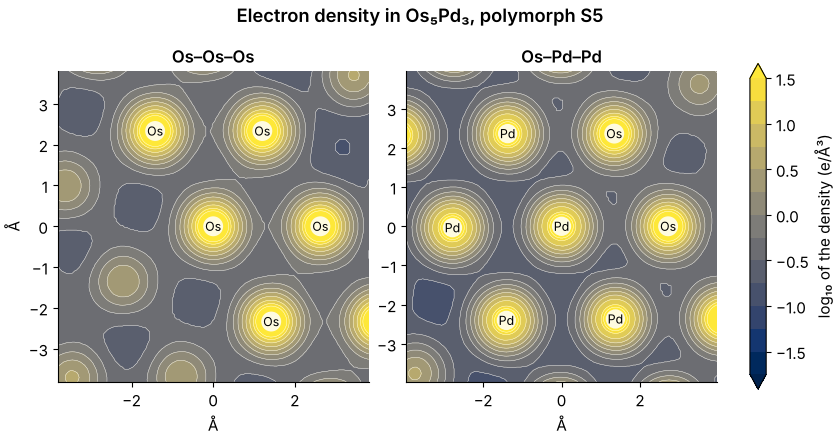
The density of all electrons in planes through Os–Os–Os and Os–Pd–Pd, with contours a quarter of a decade apart. Atoms within 0.35 Å of a plane are labelled.

The electron localisation function, ELF, is near 1 where electrons pair, 0.5 in a uniform gas, and near 0 between closed shells. It was found from the smooth valence orbitals on a grid of 16×16×216 points, so it is only qualitative near a nucleus, and means nothing inside the cores. These are its values along the same lines.

| Share | Os–Os | Os–Pd | Pd–Pd |
| --- | --- | --- | --- |
| 0.25 | 0.66 | 0.64 | 0.59 |
| 0.30 | 0.49 | 0.46 | 0.45 |
| 0.35 | 0.36 | 0.32 | 0.31 |
| 0.40 | 0.35 | 0.27 | 0.23 |
| 0.45 | 0.40 | 0.28 | 0.20 |
| 0.50 | 0.44 | 0.30 | 0.18 |
| 0.55 | 0.41 | 0.28 | 0.20 |
| 0.60 | 0.36 | 0.26 | 0.23 |
| 0.65 | 0.37 | 0.31 | 0.31 |
| 0.70 | 0.49 | 0.43 | 0.45 |
| 0.75 | 0.66 | 0.57 | 0.59 |

| Pair | Mean ELF where the density is least |
| --- | --- |
| Os–Os | 0.41 |
| Os–Pd | 0.29 |
| Pd–Pd | 0.19 |

Its maxima above 0.6 that lie over 0.45 Å from every nucleus mark bonding pairs, lone pairs, or the closed outer shell of an anion or a cation. One this close to a heavy atom can lie inside its core. In a void with almost no density the function is unreliable. This is the highest beside each site.

| Nearest site | ELF | Fractional position | Distance (Å) | Next nearest | Its distance (Å) |
| --- | --- | --- | --- | --- | --- |
| Pd1 | 0.68 | 0.625 0.688 0.310 | 0.52 | Pd3 | 2.41 |
| Pd4 | 0.68 | 0.000 0.500 0.227 | 0.54 | Pd5 | 2.42 |
| Pd6 | 0.67 | 0.938 0.500 0.111 | 0.51 | Pd5 | 2.49 |
| Pd2 | 0.67 | 0.500 0.875 0.421 | 0.55 | Pd3 | 2.28 |
| Pd3 | 0.67 | 0.125 0.938 0.356 | 0.53 | Pd1 | 2.39 |
| Pd5 | 0.67 | 0.000 0.875 0.162 | 0.53 | Pd6 | 2.29 |

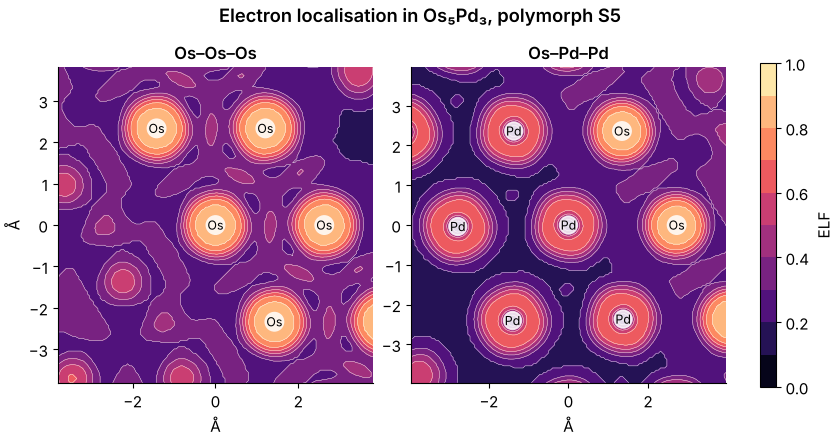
The electron localisation function of the valence electrons in planes through Os–Os–Os and Os–Pd–Pd. Atoms within 0.35 Å of a plane are labelled, and values inside their cores mean nothing. Any specks or ragged edges where the density is low are numerical noise.

VASP averages an electron's electrostatic energy in the smooth density over a small sphere round each nucleus. Between atoms of one element, a lower energy tends to bind the core electrons more tightly. It isn't a core level, which also feels exchange and correlation, and the true shape of the atom's own shells inside its sphere. So calculated core levels can split by more or less. These are VASP's values in eV, with the atoms in order of atomic number.

```
 average (electrostatic) potential at core
       1 -90.7514       2 -91.1242       3 -90.7324       4 -90.7505       5 -90.7503
       6 -91.2127       7 -93.0937       8 -93.1803       9 -93.0398      10 -93.0859
      11 -93.1502      12 -93.0930      13 -93.0830      14 -93.0522      15 -92.9567
      16 -93.0324
```

| Site | Energy at the core (eV) | Below the element's mean (eV) | Madelung potential of the Bader charges (V) |
| --- | --- | --- | --- |
| Pd1 | -90.751 | -0.14 | -5.99 |
| Pd2 | -91.124 | +0.24 | -2.67 |
| Pd3 | -90.732 | -0.15 | -5.38 |
| Pd4 | -90.751 | -0.14 | – |
| Pd5 | -90.750 | -0.14 | -5.21 |
| Pd6 | -91.213 | +0.33 | -2.40 |
| Os1 | -93.094 | +0.02 | +3.74 |
| Os2 | -93.180 | +0.10 | +3.15 |
| Os3 | -93.040 | -0.04 | +3.77 |
| Os4 | -93.086 | +0.01 | +3.64 |
| Os5 | -93.150 | +0.07 | +2.97 |
| Os6 | -93.093 | +0.02 | +3.71 |
| Os7 | -93.083 | +0.01 | +3.56 |
| Os8 | -93.052 | -0.02 | +3.64 |
| Os9 | -92.957 | -0.12 | +0.55 |
| Os10 | -93.032 | -0.04 | +0.80 |

The Madelung potentials are Ewald sums over point charges at the other nuclei. A higher one binds electrons more tightly, but it leaves out the atom's own charge and the shapes of its neighbours, so it need not follow small shifts. Their energy, E = ½ Σ qV, is 0.03 eV per atom with the Bader charges.

## Vibrations at the zone centre, in DFT: polymorph S5 of Os5Pd3

### The relaxed cell

Frequencies are curvatures of the energy at its minimum, and a low one moves a lot with a small error in the structure. So the cell and the atoms were relaxed again with the settings that give the forces: r²SCAN+rVV10 in our DFT code, with projector-augmented waves up to 500 eV and a mesh of 15×15×1 k-points through Γ. All the runs here are without spin polarisation or spin–orbit coupling, so what follows holds for the unpolarised crystal only. Our DFT code's steps follow, between which the energy can also shift slightly as the basis follows the cell. The aim was forces under 0.004 eV/Å and stresses under 0.01 GPa.

| Step | Energy above the lowest (meV/atom) | Largest force component (eV/Å) | Pressure (GPa) |
| --- | --- | --- | --- |
| 1 | 0.130 | 0.0731 | -0.754 |
| 2 | 0.121 | 0.1191 | 0.089 |
| 3 | 0.003 | 0.0049 | -0.009 |
| 4 | 0.001 | 0.0020 | 0.000 |
| 5 | 0.000 | 0.0003 | 0.000 |

The volume went from 14.243 to 14.210 Å³ per atom. The total energy at rest is -9740.7702 eV per atom, which compares only with runs of the same build and settings. The space group is Cm and the point group m. The primitive cell that it returned, averaged over that symmetry, has these vectors, as rows in Å. They fix the Cartesian axes x, y and z of every tensor below:

```
 -1.3650    2.3645   -0.0005
  1.3650    2.3645   -0.0005
  0.0000    1.5840  -35.2234
```

The conventional cell, to whose axes a, b and c the modes' labels refer, is:

```
 0.0000   4.7291  -0.0010
-2.7299   0.0000   0.0000
 0.0000  -1.5840  35.2234
```

| Atom | Fractional coordinates in the primitive cell |
| --- | --- |
| Pd1 | 0.76669 0.76669 0.69958 |
| Pd2 | 0.80900 0.80900 0.56917 |
| Pd3 | 0.12125 0.12125 0.63477 |
| Pd4 | 0.41330 0.41330 0.76395 |
| Pd5 | 0.05858 0.05858 0.82889 |
| Pd6 | 0.36943 0.36943 0.89389 |
| Os1 | 0.59968 0.59968 0.20036 |
| Os2 | 0.32840 0.32840 0.01635 |
| Os3 | 0.64112 0.64112 0.07759 |
| Os4 | 0.28694 0.28694 0.13924 |
| Os5 | 0.51741 0.51741 0.44533 |
| Os6 | 0.24594 0.24594 0.26142 |
| Os7 | 0.55879 0.55879 0.32250 |
| Os8 | 0.20465 0.20465 0.38425 |
| Os9 | 0.16410 0.16410 0.50496 |
| Os10 | 0.68170 0.68170 0.95678 |

Within 0.02 Å the structure has the symmetry R3m, so a line or a tensor's entry that only Cm allows may be a remnant of the relaxation.

On the 15×15×1 k-mesh, r²SCAN+rVV10 gives this structure no gap. The levels are filled as a metal's, with a Gaussian smearing of 0.1 eV, and the frequencies can depend on both that width and the mesh. The response to an electric field wasn't calculated, as that is done here only for gaps above 0.3 eV.

### Displaced cells and force constants

Each atom that symmetry doesn't relate to an earlier one was moved by 0.015 Å, in as many directions as its site's symmetry needs, and in both senses unless symmetry turns one into the other. That takes 64 cells, where there would be 96 without symmetry. Our DFT code returned these energies in eV (at zero smearing) and forces along x, y and z in eV/Å, with the shifts in Å:

```
at rest; energy -155852.322601
Pd1 0.00000 0.00015 0.00004
Pd2 0.00000 -0.00014 -0.00002
Pd3 0.00000 0.00004 0.00011
Pd4 0.00000 -0.00012 -0.00009
Pd5 0.00000 -0.00016 0.00001
Pd6 0.00000 -0.00009 0.00009
Os1 0.00000 0.00006 0.00007
Os2 0.00000 0.00020 0.00001
Os3 0.00000 -0.00025 -0.00019
Os4 0.00000 -0.00006 -0.00001
Os5 0.00000 0.00029 -0.00001
Os6 0.00000 -0.00001 -0.00004
Os7 0.00000 0.00001 0.00000
Os8 0.00000 0.00015 0.00012
Os9 0.00000 -0.00020 -0.00007
Os10 0.00000 0.00013 -0.00001

Pd1 moved by -0.00750 0.01299 0.00000; energy -155852.322398
Pd1 0.01276 -0.02253 -0.00029
Pd2 -0.00024 0.00030 0.00000
Pd3 -0.00562 0.01035 0.00054
Pd4 -0.00781 0.01337 -0.00019
Pd5 0.00073 -0.00142 0.00002
Pd6 0.00005 -0.00017 0.00011
Os1 0.00002 0.00003 0.00011
Os2 0.00000 0.00029 0.00013
Os3 -0.00002 -0.00025 -0.00014
Os4 0.00005 -0.00006 -0.00013
Os5 -0.00002 0.00031 -0.00005
Os6 -0.00003 0.00012 -0.00005
Os7 -0.00006 -0.00001 0.00007
Os8 0.00013 -0.00009 0.00008
Os9 0.00007 -0.00031 0.00000
Os10 -0.00002 0.00009 -0.00020

Pd1 moved by 0.00750 -0.01299 0.00000; energy -155852.322415
Pd1 -0.01278 0.02282 0.00049
Pd2 0.00023 -0.00058 -0.00004
Pd3 0.00596 -0.01007 0.00054
Pd4 0.00747 -0.01379 -0.00090
Pd5 -0.00071 0.00111 -0.00007
Pd6 -0.00005 0.00000 0.00005
Os1 -0.00003 0.00009 0.00004
Os2 0.00001 0.00011 -0.00012
Os3 0.00002 -0.00025 -0.00024
Os4 -0.00005 -0.00005 0.00011
Os5 0.00002 0.00027 0.00003
Os6 0.00003 -0.00014 -0.00003
Os7 0.00006 0.00003 -0.00007
Os8 -0.00013 0.00039 0.00017
Os9 -0.00007 -0.00009 -0.00014
Os10 0.00002 0.00016 0.00020

Pd1 moved by 0.00000 0.00067 -0.01498; energy -155852.321431
Pd1 0.00000 -0.00054 0.15536
Pd2 0.00000 -0.00004 -0.00267
Pd3 0.00000 0.00040 -0.07196
Pd4 0.00000 0.00018 -0.08114
Pd5 0.00000 -0.00016 0.00015
Pd6 0.00000 -0.00011 0.00069
Os1 0.00000 0.00008 -0.00002
Os2 0.00000 0.00021 -0.00017
Os3 0.00000 -0.00032 -0.00001
Os4 0.00000 -0.00003 0.00007
Os5 0.00000 0.00031 -0.00084
Os6 0.00000 0.00004 -0.00037
Os7 0.00000 -0.00002 0.00065
Os8 0.00000 0.00013 -0.00005
Os9 0.00000 -0.00025 0.00109
Os10 0.00000 0.00013 -0.00080

Pd1 moved by 0.00000 -0.00067 0.01498; energy -155852.321428
Pd1 0.00000 0.00085 -0.15527
Pd2 0.00000 -0.00022 0.00265
Pd3 0.00000 -0.00037 0.07637
Pd4 0.00000 -0.00037 0.07671
Pd5 0.00000 -0.00017 -0.00007
Pd6 0.00000 -0.00006 -0.00048
Os1 0.00000 0.00005 0.00016
Os2 0.00000 0.00018 0.00016
Os3 0.00000 -0.00018 -0.00036
Os4 0.00000 -0.00008 -0.00010
Os5 0.00000 0.00027 0.00084
Os6 0.00000 -0.00007 0.00029
Os7 0.00000 0.00004 -0.00066
Os8 0.00000 0.00017 0.00030
Os9 0.00000 -0.00015 -0.00130
Os10 0.00000 0.00013 0.00074

Pd2 moved by -0.00750 0.01299 0.00000; energy -155852.322392
Pd1 -0.00024 0.00059 -0.00003
Pd2 0.01342 -0.02385 -0.00031
Pd3 -0.00355 0.00625 -0.00008
Pd4 0.00017 -0.00042 -0.00001
Pd5 -0.00012 -0.00012 0.00006
Pd6 0.00003 -0.00004 0.00011
Os1 0.00004 0.00004 0.00012
Os2 0.00013 0.00005 -0.00002
Os3 -0.00014 -0.00007 -0.00015
Os4 0.00015 -0.00026 -0.00003
Os5 -0.00382 0.00706 0.00000
Os6 0.00006 -0.00002 -0.00011
Os7 -0.00017 0.00015 0.00004
Os8 0.00012 -0.00013 0.00014
Os9 -0.00601 0.01057 0.00035
Os10 -0.00009 0.00019 -0.00007

Pd2 moved by 0.00750 -0.01299 0.00000; energy -155852.322405
Pd1 0.00022 -0.00029 0.00008
Pd2 -0.01408 0.02320 -0.00039
Pd3 0.00381 -0.00601 -0.00021
Pd4 -0.00019 0.00017 -0.00017
Pd5 0.00012 -0.00021 -0.00005
Pd6 -0.00004 -0.00013 0.00006
Os1 -0.00005 0.00007 0.00003
Os2 -0.00013 0.00035 0.00003
Os3 0.00014 -0.00044 -0.00024
Os4 -0.00015 0.00014 0.00001
Os5 0.00384 -0.00646 -0.00008
Os6 -0.00004 0.00000 0.00001
Os7 0.00017 -0.00013 0.00002
Os8 -0.00013 0.00042 0.00007
Os9 0.00641 -0.01073 0.00078
Os10 0.00009 0.00006 0.00006

Pd2 moved by 0.00000 0.00067 -0.01498; energy -155852.321275
Pd1 0.00000 0.00016 -0.00262
Pd2 0.00000 -0.00133 0.17380
Pd3 0.00000 0.00025 -0.06911
Pd4 0.00000 -0.00015 0.00054
Pd5 0.00000 -0.00011 0.00004
Pd6 0.00000 -0.00009 0.00027
Os1 0.00000 0.00007 -0.00032
Os2 0.00000 0.00020 0.00002
Os3 0.00000 -0.00031 -0.00039
Os4 0.00000 -0.00003 0.00015
Os5 0.00000 0.00060 -0.02392
Os6 0.00000 0.00003 -0.00009
Os7 0.00000 0.00001 0.00286
Os8 0.00000 0.00010 -0.00295
Os9 0.00000 0.00049 -0.07810
Os10 0.00000 0.00010 -0.00018

Pd2 moved by 0.00000 -0.00067 0.01498; energy -155852.321293
Pd1 0.00000 0.00015 0.00271
Pd2 0.00000 0.00113 -0.17612
Pd3 0.00000 -0.00013 0.06532
Pd4 0.00000 -0.00010 -0.00071
Pd5 0.00000 -0.00022 -0.00002
Pd6 0.00000 -0.00008 -0.00009
Os1 0.00000 0.00005 0.00043
Os2 0.00000 0.00019 -0.00001
Os3 0.00000 -0.00018 0.00003
Os4 0.00000 -0.00008 -0.00021
Os5 0.00000 -0.00004 0.02473
Os6 0.00000 -0.00006 0.00010
Os7 0.00000 0.00000 -0.00296
Os8 0.00000 0.00020 0.00320
Os9 0.00000 -0.00099 0.08346
Os10 0.00000 0.00016 0.00015

Pd3 moved by -0.00750 0.01299 0.00000; energy -155852.322466
Pd1 -0.00597 0.01027 -0.00017
Pd2 -0.00385 0.00590 0.00032
Pd3 0.00934 -0.01517 0.00012
Pd4 0.00076 -0.00157 -0.00022
Pd5 0.00001 -0.00003 -0.00004
Pd6 0.00001 -0.00015 0.00009
Os1 -0.00002 -0.00010 -0.00004
Os2 0.00000 0.00018 -0.00009
Os3 -0.00001 -0.00030 -0.00018
Os4 -0.00008 0.00017 0.00008
Os5 0.00007 -0.00002 0.00003
Os6 0.00002 -0.00001 0.00001
Os7 0.00008 -0.00012 -0.00001
Os8 -0.00009 0.00045 0.00012
Os9 -0.00027 0.00031 -0.00015
Os10 -0.00002 0.00020 0.00012

Pd3 moved by 0.00750 -0.01299 0.00000; energy -155852.322469
Pd1 0.00561 -0.01015 -0.00039
Pd2 0.00351 -0.00637 0.00012
Pd3 -0.00865 0.01565 0.00028
Pd4 -0.00075 0.00134 -0.00001
Pd5 -0.00002 -0.00030 0.00004
Pd6 -0.00001 -0.00002 0.00009
Os1 0.00002 0.00022 0.00019
Os2 0.00000 0.00021 0.00011
Os3 0.00000 -0.00020 -0.00021
Os4 0.00008 -0.00028 -0.00011
Os5 -0.00009 0.00059 0.00000
Os6 -0.00002 -0.00002 -0.00010
Os7 -0.00008 0.00014 0.00001
Os8 0.00009 -0.00015 0.00012
Os9 0.00028 -0.00070 -0.00001
Os10 0.00002 0.00006 -0.00013

Pd3 moved by 0.00000 0.00067 -0.01498; energy -155852.321428
Pd1 0.00000 0.00070 -0.07623
Pd2 0.00000 0.00007 -0.06518
Pd3 0.00000 -0.00065 0.14566
Pd4 0.00000 -0.00016 0.00007
Pd5 0.00000 -0.00016 0.00029
Pd6 0.00000 -0.00014 0.00000
Os1 0.00000 0.00005 -0.00001
Os2 0.00000 0.00018 0.00018
Os3 0.00000 -0.00021 -0.00012
Os4 0.00000 -0.00009 -0.00011
Os5 0.00000 0.00031 -0.00034
Os6 0.00000 -0.00005 0.00001
Os7 0.00000 0.00004 0.00027
Os8 0.00000 0.00018 -0.00002
Os9 0.00000 -0.00024 -0.00439
Os10 0.00000 0.00017 -0.00008

Pd3 moved by 0.00000 -0.00067 0.01498; energy -155852.321589
Pd1 0.00000 -0.00033 0.07208
Pd2 0.00000 -0.00038 0.06924
Pd3 0.00000 0.00071 -0.14552
Pd4 0.00000 -0.00008 -0.00018
Pd5 0.00000 -0.00017 -0.00024
Pd6 0.00000 -0.00003 0.00017
Os1 0.00000 0.00007 0.00013
Os2 0.00000 0.00021 -0.00016
Os3 0.00000 -0.00029 -0.00026
Os4 0.00000 -0.00002 0.00007
Os5 0.00000 0.00027 0.00037
Os6 0.00000 0.00002 -0.00006
Os7 0.00000 -0.00002 -0.00030
Os8 0.00000 0.00011 0.00026
Os9 0.00000 -0.00017 0.00433
Os10 0.00000 0.00008 0.00005

Pd4 moved by -0.00750 0.01299 0.00000; energy -155852.322418
Pd1 -0.00747 0.01382 0.00085
Pd2 0.00018 -0.00044 -0.00001
Pd3 0.00075 -0.00141 0.00011
Pd4 0.01237 -0.02186 -0.00057
Pd5 -0.00540 0.00892 -0.00035
Pd6 -0.00024 0.00037 0.00002
Os1 -0.00002 0.00012 0.00012
Os2 -0.00002 0.00020 -0.00004
Os3 -0.00002 -0.00022 -0.00029
Os4 0.00000 -0.00011 0.00006
Os5 0.00002 0.00019 0.00003
Os6 0.00000 -0.00008 -0.00009
Os7 0.00004 0.00003 -0.00008
Os8 -0.00006 0.00027 0.00021
Os9 -0.00008 -0.00001 -0.00016
Os10 -0.00003 0.00019 0.00020

Pd4 moved by 0.00750 -0.01299 0.00000; energy -155852.322409
Pd1 0.00781 -0.01333 0.00013
Pd2 -0.00019 0.00015 -0.00002
Pd3 -0.00076 0.00149 0.00017
Pd4 -0.01236 0.02163 0.00023
Pd5 0.00508 -0.00943 -0.00044
Pd6 0.00025 -0.00053 0.00015
Os1 0.00001 0.00000 0.00003
Os2 0.00002 0.00020 0.00006
Os3 0.00002 -0.00028 -0.00009
Os4 0.00001 0.00000 -0.00010
Os5 -0.00003 0.00039 -0.00004
Os6 0.00000 0.00005 0.00001
Os7 -0.00005 -0.00002 0.00008
Os8 0.00007 0.00003 0.00004
Os9 0.00009 -0.00039 0.00000
Os10 0.00001 0.00005 -0.00020

Pd4 moved by 0.00000 0.00067 -0.01498; energy -155852.321476
Pd1 0.00000 0.00041 -0.07677
Pd2 0.00000 -0.00024 0.00058
Pd3 0.00000 0.00009 0.00020
Pd4 0.00000 -0.00075 0.15285
Pd5 0.00000 0.00019 -0.07421
Pd6 0.00000 -0.00003 -0.00252
Os1 0.00000 0.00007 0.00001
Os2 0.00000 0.00018 -0.00046
Os3 0.00000 -0.00018 -0.00043
Os4 0.00000 -0.00006 0.00042
Os5 0.00000 0.00027 0.00034
Os6 0.00000 -0.00006 -0.00011
Os7 0.00000 0.00003 -0.00017
Os8 0.00000 0.00009 0.00033
Os9 0.00000 -0.00012 -0.00093
Os10 0.00000 0.00010 0.00087

Pd4 moved by 0.00000 -0.00067 0.01498; energy -155852.321425
Pd1 0.00000 -0.00015 0.08109
Pd2 0.00000 -0.00003 -0.00066
Pd3 0.00000 0.00000 -0.00005
Pd4 0.00000 0.00051 -0.15306
Pd5 0.00000 -0.00048 0.07009
Pd6 0.00000 -0.00014 0.00266
Os1 0.00000 0.00005 0.00013
Os2 0.00000 0.00021 0.00046
Os3 0.00000 -0.00032 0.00003
Os4 0.00000 -0.00006 -0.00043
Os5 0.00000 0.00031 -0.00035
Os6 0.00000 0.00003 0.00002
Os7 0.00000 -0.00001 0.00019
Os8 0.00000 0.00020 -0.00010
Os9 0.00000 -0.00029 0.00082
Os10 0.00000 0.00016 -0.00084

Pd5 moved by -0.00750 0.01299 0.00000; energy -155852.322479
Pd1 0.00071 -0.00111 0.00001
Pd2 -0.00012 -0.00010 -0.00008
Pd3 0.00002 0.00018 0.00012
Pd4 -0.00508 0.00916 0.00029
Pd5 0.00944 -0.01754 0.00006
Pd6 -0.00446 0.00807 -0.00029
Os1 0.00001 0.00001 0.00010
Os2 -0.00018 0.00055 0.00002
Os3 -0.00008 -0.00006 -0.00018
Os4 -0.00005 0.00003 -0.00004
Os5 0.00007 0.00034 0.00005
Os6 -0.00003 0.00008 -0.00006
Os7 0.00003 -0.00011 0.00000
Os8 0.00002 0.00011 0.00010
Os9 0.00001 -0.00030 -0.00002
Os10 -0.00031 0.00070 -0.00010

Pd5 moved by 0.00750 -0.01299 0.00000; energy -155852.322430
Pd1 -0.00073 0.00142 0.00014
Pd2 0.00012 -0.00018 0.00002
Pd3 -0.00001 -0.00009 0.00011
Pd4 0.00541 -0.00921 0.00007
Pd5 -0.01014 0.01680 0.00003
Pd6 0.00484 -0.00802 -0.00014
Os1 -0.00001 0.00010 0.00007
Os2 0.00016 -0.00016 0.00002
Os3 0.00008 -0.00043 -0.00018
Os4 0.00005 -0.00014 -0.00003
Os5 -0.00008 0.00024 -0.00007
Os6 0.00003 -0.00011 -0.00003
Os7 -0.00004 0.00013 -0.00001
Os8 -0.00001 0.00019 0.00015
Os9 0.00000 -0.00010 -0.00012
Os10 0.00032 -0.00044 -0.00003

Pd5 moved by 0.00000 0.00067 -0.01498; energy -155852.321538
Pd1 0.00000 0.00005 0.00012
Pd2 0.00000 -0.00020 0.00001
Pd3 0.00000 0.00010 0.00036
Pd4 0.00000 0.00026 -0.07016
Pd5 0.00000 -0.00105 0.14779
Pd6 0.00000 0.00049 -0.07336
Os1 0.00000 0.00002 -0.00003
Os2 0.00000 0.00026 -0.00060
Os3 0.00000 -0.00024 -0.00089
Os4 0.00000 -0.00007 0.00069
Os5 0.00000 0.00028 -0.00007
Os6 0.00000 -0.00002 -0.00038
Os7 0.00000 0.00002 0.00024
Os8 0.00000 0.00017 0.00010
Os9 0.00000 -0.00019 -0.00007
Os10 0.00000 0.00012 -0.00373

Pd5 moved by 0.00000 -0.00067 0.01498; energy -155852.321450
Pd1 0.00000 0.00027 -0.00009
Pd2 0.00000 -0.00007 -0.00003
Pd3 0.00000 -0.00001 -0.00017
Pd4 0.00000 -0.00056 0.07414
Pd5 0.00000 0.00070 -0.14740
Pd6 0.00000 -0.00059 0.06928
Os1 0.00000 0.00010 0.00015
Os2 0.00000 0.00013 0.00063
Os3 0.00000 -0.00026 0.00049
Os4 0.00000 -0.00005 -0.00070
Os5 0.00000 0.00030 0.00007
Os6 0.00000 -0.00001 0.00031
Os7 0.00000 0.00000 -0.00023
Os8 0.00000 0.00012 0.00013
Os9 0.00000 -0.00022 -0.00008
Os10 0.00000 0.00013 0.00352

Pd6 moved by -0.00750 0.01299 0.00000; energy -155852.322299
Pd1 0.00005 0.00008 0.00006
Pd2 0.00004 -0.00009 -0.00003
Pd3 0.00001 -0.00002 0.00016
Pd4 -0.00024 0.00033 -0.00015
Pd5 -0.00483 0.00777 0.00029
Pd6 0.01863 -0.03241 0.00060
Os1 -0.00034 0.00055 0.00005
Os2 0.00108 -0.00144 0.00009
Os3 0.00083 -0.00172 -0.00012
Os4 0.00005 -0.00012 -0.00010
Os5 -0.00012 0.00036 -0.00006
Os6 0.00004 -0.00006 0.00007
Os7 -0.00018 0.00040 -0.00005
Os8 0.00009 0.00001 0.00011
Os9 0.00010 -0.00036 -0.00001
Os10 -0.01521 0.02670 -0.00089

Pd6 moved by 0.00750 -0.01299 0.00000; energy -155852.322346
Pd1 -0.00004 0.00024 0.00002
Pd2 -0.00004 -0.00018 -0.00003
Pd3 -0.00001 0.00011 0.00007
Pd4 0.00025 -0.00057 -0.00009
Pd5 0.00447 -0.00832 0.00053
Pd6 -0.01885 0.03212 0.00052
Os1 0.00033 -0.00045 0.00018
Os2 -0.00087 0.00196 0.00004
Os3 -0.00084 0.00121 -0.00011
Os4 -0.00004 0.00001 -0.00011
Os5 0.00011 0.00022 0.00005
Os6 -0.00003 0.00003 -0.00014
Os7 0.00017 -0.00039 0.00001
Os8 -0.00008 0.00029 0.00015
Os9 -0.00010 -0.00004 -0.00013
Os10 0.01557 -0.02624 -0.00095

Pd6 moved by 0.00000 0.00067 -0.01498; energy -155852.321349
Pd1 0.00000 0.00012 0.00063
Pd2 0.00000 -0.00016 0.00016
Pd3 0.00000 0.00004 0.00003
Pd4 0.00000 -0.00002 -0.00269
Pd5 0.00000 0.00029 -0.06925
Pd6 0.00000 -0.00180 0.18139
Os1 0.00000 0.00001 0.00161
Os2 0.00000 0.00000 -0.01343
Os3 0.00000 -0.00025 -0.00796
Os4 0.00000 0.00003 0.00268
Os5 0.00000 0.00028 0.00050
Os6 0.00000 -0.00006 -0.00079
Os7 0.00000 0.00002 -0.00033
Os8 0.00000 0.00019 0.00008
Os9 0.00000 -0.00017 -0.00047
Os10 0.00000 0.00149 -0.09215

Pd6 moved by 0.00000 -0.00067 0.01498; energy -155852.321156
Pd1 0.00000 0.00020 -0.00054
Pd2 0.00000 -0.00011 -0.00020
Pd3 0.00000 0.00005 0.00019
Pd4 0.00000 -0.00022 0.00249
Pd5 0.00000 -0.00069 0.07340
Pd6 0.00000 0.00156 -0.17900
Os1 0.00000 0.00011 -0.00150
Os2 0.00000 0.00038 0.01316
Os3 0.00000 -0.00025 0.00743
Os4 0.00000 -0.00014 -0.00263
Os5 0.00000 0.00030 -0.00047
Os6 0.00000 0.00003 0.00073
Os7 0.00000 0.00000 0.00034
Os8 0.00000 0.00010 0.00013
Os9 0.00000 -0.00023 0.00031
Os10 0.00000 -0.00108 0.08617

Os1 moved by -0.00750 0.01299 0.00000; energy -155852.321434
Pd1 0.00002 0.00013 0.00003
Pd2 0.00005 -0.00015 -0.00004
Pd3 -0.00002 -0.00012 0.00011
Pd4 -0.00002 -0.00006 -0.00010
Pd5 0.00001 -0.00022 0.00003
Pd6 -0.00034 0.00042 0.00013
Os1 0.07633 -0.13282 0.00019
Os2 0.00128 -0.00178 -0.00013
Os3 0.00085 -0.00206 -0.00029
Os4 -0.03811 0.06656 0.00183
Os5 0.00016 0.00009 -0.00026
Os6 -0.03964 0.06922 -0.00241
Os7 0.00058 -0.00140 0.00044
Os8 0.00018 -0.00007 0.00034
Os9 -0.00025 0.00021 0.00000
Os10 -0.00110 0.00203 0.00013

Os1 moved by 0.00750 -0.01299 0.00000; energy -155852.321470
Pd1 -0.00003 0.00019 0.00006
Pd2 -0.00005 -0.00012 -0.00002
Pd3 0.00002 0.00020 0.00011
Pd4 0.00002 -0.00018 -0.00009
Pd5 -0.00001 -0.00012 -0.00003
Pd6 0.00033 -0.00058 -0.00001
Os1 -0.07624 0.13293 0.00024
Os2 -0.00130 0.00217 0.00017
Os3 -0.00113 0.00140 -0.00036
Os4 0.03832 -0.06653 0.00148
Os5 -0.00018 0.00048 -0.00014
Os6 0.04005 -0.06900 -0.00170
Os7 -0.00098 0.00119 0.00010
Os8 -0.00018 0.00038 0.00009
Os9 0.00026 -0.00062 0.00009
Os10 0.00109 -0.00178 0.00001

Os1 moved by 0.00000 0.00067 -0.01498; energy -155852.320463
Pd1 0.00000 0.00011 -0.00004
Pd2 0.00000 -0.00019 -0.00040
Pd3 0.00000 0.00016 0.00003
Pd4 0.00000 -0.00017 -0.00016
Pd5 0.00000 -0.00019 -0.00009
Pd6 0.00000 0.00002 0.00166
Os1 0.00000 -0.00676 0.29937
Os2 0.00000 0.00016 -0.02208
Os3 0.00000 -0.00057 -0.01410
Os4 0.00000 0.00298 -0.11439
Os5 0.00000 0.00005 0.00783
Os6 0.00000 0.00422 -0.12929
Os7 0.00000 0.00003 -0.01404
Os8 0.00000 -0.00015 -0.02248
Os9 0.00000 -0.00002 0.00103
Os10 0.00000 0.00031 0.00716

Os1 moved by 0.00000 -0.00067 0.01498; energy -155852.320254
Pd1 0.00000 0.00020 0.00015
Pd2 0.00000 -0.00008 0.00035
Pd3 0.00000 -0.00009 0.00016
Pd4 0.00000 -0.00007 -0.00003
Pd5 0.00000 -0.00015 0.00009
Pd6 0.00000 -0.00018 -0.00146
Os1 0.00000 0.00685 -0.29882
Os2 0.00000 0.00025 0.02223
Os3 0.00000 0.00004 0.01381
Os4 0.00000 -0.00335 0.12579
Os5 0.00000 0.00051 -0.00789
Os6 0.00000 -0.00393 0.11703
Os7 0.00000 -0.00007 0.01433
Os8 0.00000 0.00049 0.02268
Os9 0.00000 -0.00037 -0.00117
Os10 0.00000 -0.00007 -0.00725

Os2 moved by -0.00750 0.01299 0.00000; energy -155852.321368
Pd1 -0.00001 0.00024 0.00005
Pd2 0.00013 -0.00029 -0.00003
Pd3 0.00000 0.00003 0.00012
Pd4 -0.00002 -0.00012 -0.00009
Pd5 -0.00016 0.00019 -0.00003
Pd6 0.00104 -0.00174 0.00007
Os1 0.00128 -0.00191 0.00017
Os2 0.08275 -0.14316 0.00031
Os3 -0.03949 0.06763 -0.00241
Os4 -0.00036 0.00085 0.00044
Os5 -0.00011 0.00058 -0.00014
Os6 0.00014 -0.00024 -0.00036
Os7 0.00063 -0.00110 0.00015
Os8 -0.00053 0.00099 0.00021
Os9 -0.00017 -0.00001 0.00002
Os10 -0.04513 0.07805 0.00153

Os2 moved by 0.00750 -0.01299 0.00000; energy -155852.321360
Pd1 0.00000 0.00006 0.00007
Pd2 -0.00013 0.00002 -0.00002
Pd3 -0.00001 0.00005 0.00008
Pd4 0.00003 -0.00012 -0.00012
Pd5 0.00018 -0.00052 0.00006
Pd6 -0.00091 0.00166 -0.00010
Os1 -0.00130 0.00202 0.00028
Os2 -0.08270 0.14357 -0.00001
Os3 0.03905 -0.06838 -0.00273
Os4 0.00072 -0.00075 0.00055
Os5 0.00008 -0.00001 -0.00012
Os6 -0.00012 0.00021 -0.00050
Os7 -0.00062 0.00111 0.00026
Os8 0.00053 -0.00068 0.00013
Os9 0.00019 -0.00038 -0.00002
Os10 0.04501 -0.07786 0.00217

Os2 moved by 0.00000 0.00067 -0.01498; energy -155852.320112
Pd1 0.00000 0.00002 -0.00009
Pd2 0.00000 -0.00011 0.00003
Pd3 0.00000 0.00016 0.00025
Pd4 0.00000 -0.00007 -0.00057
Pd5 0.00000 -0.00015 -0.00061
Pd6 0.00000 -0.00019 -0.01318
Os1 0.00000 0.00014 -0.02222
Os2 0.00000 -0.00736 0.34409
Os3 0.00000 0.00320 -0.12910
Os4 0.00000 -0.00010 -0.01470
Os5 0.00000 0.00021 -0.00017
Os6 0.00000 0.00011 0.00675
Os7 0.00000 -0.00010 0.00372
Os8 0.00000 0.00013 -0.00295
Os9 0.00000 -0.00007 0.00086
Os10 0.00000 0.00418 -0.17210

Os2 moved by 0.00000 -0.00067 0.01498; energy -155852.319882
Pd1 0.00000 0.00030 0.00025
Pd2 0.00000 -0.00016 0.00000
Pd3 0.00000 -0.00007 -0.00010
Pd4 0.00000 -0.00019 0.00033
Pd5 0.00000 -0.00018 0.00062
Pd6 0.00000 0.00005 0.01341
Os1 0.00000 0.00001 0.02208
Os2 0.00000 0.00773 -0.34618
Os3 0.00000 -0.00342 0.11642
Os4 0.00000 -0.00005 0.01564
Os5 0.00000 0.00039 0.00030
Os6 0.00000 -0.00015 -0.00704
Os7 0.00000 0.00013 -0.00355
Os8 0.00000 0.00017 0.00313
Os9 0.00000 -0.00036 -0.00116
Os10 0.00000 -0.00419 0.18585

Os3 moved by -0.00750 0.01299 0.00000; energy -155852.321529
Pd1 -0.00002 0.00016 0.00011
Pd2 -0.00014 0.00005 0.00005
Pd3 -0.00001 -0.00001 0.00007
Pd4 -0.00002 -0.00009 -0.00014
Pd5 -0.00009 0.00001 0.00001
Pd6 0.00082 -0.00155 0.00004
Os1 0.00087 -0.00172 0.00042
Os2 -0.03907 0.06833 0.00203
Os3 0.07273 -0.12618 -0.00043
Os4 -0.03483 0.06058 -0.00188
Os5 -0.00040 0.00088 0.00013
Os6 0.00034 -0.00054 -0.00003
Os7 -0.00111 0.00182 -0.00011
Os8 0.00039 -0.00051 0.00013
Os9 0.00042 -0.00086 -0.00023
Os10 0.00010 -0.00036 -0.00016

Os3 moved by 0.00750 -0.01299 0.00000; energy -155852.321485
Pd1 0.00002 0.00016 -0.00001
Pd2 0.00014 -0.00031 -0.00008
Pd3 0.00000 0.00009 0.00014
Pd4 0.00002 -0.00015 -0.00003
Pd5 0.00007 -0.00035 0.00000
Pd6 -0.00085 0.00137 0.00017
Os1 -0.00111 0.00173 0.00005
Os2 0.03948 -0.06770 0.00170
Os3 -0.07272 0.12564 -0.00043
Os4 0.03509 -0.06052 -0.00123
Os5 0.00041 -0.00029 -0.00018
Os6 -0.00037 0.00050 -0.00026
Os7 0.00112 -0.00182 0.00007
Os8 -0.00041 0.00080 0.00024
Os9 -0.00042 0.00045 0.00007
Os10 -0.00048 0.00041 -0.00021

Os3 moved by 0.00000 0.00067 -0.01498; energy -155852.320359
Pd1 0.00000 0.00010 0.00022
Pd2 0.00000 -0.00018 -0.00023
Pd3 0.00000 0.00001 0.00017
Pd4 0.00000 0.00000 -0.00032
Pd5 0.00000 -0.00016 -0.00070
Pd6 0.00000 -0.00015 -0.00757
Os1 0.00000 -0.00008 -0.01386
Os2 0.00000 0.00335 -0.11666
Os3 0.00000 -0.00672 0.28078
Os4 0.00000 0.00367 -0.11315
Os5 0.00000 0.00028 -0.00298
Os6 0.00000 -0.00024 -0.02230
Os7 0.00000 -0.00004 0.00757
Os8 0.00000 0.00021 0.00347
Os9 0.00000 -0.00016 0.00113
Os10 0.00000 0.00009 -0.01558

Os3 moved by 0.00000 -0.00067 0.01498; energy -155852.320602
Pd1 0.00000 0.00022 -0.00013
Pd2 0.00000 -0.00009 0.00019
Pd3 0.00000 0.00006 0.00004
Pd4 0.00000 -0.00025 0.00013
Pd5 0.00000 -0.00017 0.00068
Pd6 0.00000 -0.00001 0.00782
Os1 0.00000 0.00019 0.01403
Os2 0.00000 -0.00329 0.12889
Os3 0.00000 0.00624 -0.28314
Os4 0.00000 -0.00351 0.10310
Os5 0.00000 0.00030 0.00283
Os6 0.00000 0.00021 0.02183
Os7 0.00000 0.00007 -0.00747
Os8 0.00000 0.00009 -0.00308
Os9 0.00000 -0.00025 -0.00123
Os10 0.00000 0.00019 0.01550

Os4 moved by -0.00750 0.01299 0.00000; energy -155852.321515
Pd1 0.00005 0.00015 0.00003
Pd2 0.00015 -0.00033 -0.00008
Pd3 -0.00008 0.00027 0.00015
Pd4 -0.00001 -0.00017 -0.00009
Pd5 -0.00005 -0.00009 0.00001
Pd6 0.00004 -0.00014 0.00011
Os1 -0.03826 0.06657 -0.00132
Os2 -0.00039 0.00110 0.00006
Os3 -0.03503 0.06025 0.00105
Os4 0.07120 -0.12454 0.00021
Os5 0.00090 -0.00127 -0.00008
Os6 0.00052 -0.00044 -0.00030
Os7 0.00243 -0.00372 -0.00003
Os8 -0.00128 0.00221 0.00025
Os9 -0.00123 0.00175 0.00006
Os10 0.00101 -0.00158 -0.00003

Os4 moved by 0.00750 -0.01299 0.00000; energy -155852.321541
Pd1 -0.00005 0.00016 0.00007
Pd2 -0.00015 0.00007 -0.00002
Pd3 0.00008 -0.00018 0.00007
Pd4 0.00000 -0.00006 -0.00009
Pd5 0.00005 -0.00025 -0.00001
Pd6 -0.00005 -0.00002 0.00026
Os1 0.03818 -0.06652 -0.00177
Os2 0.00070 -0.00052 -0.00005
Os3 0.03490 -0.06085 0.00186
Os4 -0.07162 0.12424 -0.00011
Os5 -0.00088 0.00184 -0.00006
Os6 -0.00019 0.00060 -0.00016
Os7 -0.00243 0.00374 0.00045
Os8 0.00127 -0.00189 -0.00014
Os9 0.00120 -0.00216 0.00000
Os10 -0.00101 0.00183 -0.00029

Os4 moved by 0.00000 0.00067 -0.01498; energy -155852.320420
Pd1 0.00000 0.00030 0.00014
Pd2 0.00000 -0.00012 0.00016
Pd3 0.00000 -0.00006 0.00002
Pd4 0.00000 -0.00022 0.00032
Pd5 0.00000 -0.00016 0.00070
Pd6 0.00000 -0.00008 0.00277
Os1 0.00000 0.00342 -0.12584
Os2 0.00000 0.00031 -0.01532
Os3 0.00000 0.00310 -0.10314
Os4 0.00000 -0.00664 0.28995
Os5 0.00000 0.00038 0.00302
Os6 0.00000 -0.00028 -0.01445
Os7 0.00000 -0.00002 -0.02376
Os8 0.00000 0.00038 0.00798
Os9 0.00000 -0.00028 -0.00352
Os10 0.00000 -0.00004 -0.01905

Os4 moved by 0.00000 -0.00067 0.01498; energy -155852.320435
Pd1 0.00000 0.00002 -0.00005
Pd2 0.00000 -0.00015 -0.00020
Pd3 0.00000 0.00014 0.00020
Pd4 0.00000 -0.00003 -0.00052
Pd5 0.00000 -0.00018 -0.00070
Pd6 0.00000 -0.00007 -0.00253
Os1 0.00000 -0.00302 0.11432
Os2 0.00000 0.00011 0.01499
Os3 0.00000 -0.00390 0.11311
Os4 0.00000 0.00652 -0.28857
Os5 0.00000 0.00019 -0.00296
Os6 0.00000 0.00026 0.01432
Os7 0.00000 0.00000 0.02373
Os8 0.00000 -0.00007 -0.00774
Os9 0.00000 -0.00011 0.00332
Os10 0.00000 0.00029 0.01926

Os5 moved by -0.00750 0.01299 0.00000; energy -155852.321350
Pd1 -0.00002 0.00017 0.00005
Pd2 -0.00383 0.00663 0.00016
Pd3 0.00009 -0.00026 0.00006
Pd4 0.00002 -0.00022 -0.00008
Pd5 0.00007 -0.00012 0.00002
Pd6 -0.00012 -0.00001 0.00011
Os1 0.00016 -0.00013 0.00062
Os2 -0.00008 0.00049 0.00020
Os3 -0.00040 0.00034 -0.00015
Os4 0.00089 -0.00161 -0.00042
Os5 0.08343 -0.14467 -0.00003
Os6 0.00133 -0.00214 -0.00020
Os7 -0.00113 0.00153 -0.00073
Os8 -0.04074 0.07131 0.00272
Os9 -0.03945 0.06817 -0.00215
Os10 -0.00023 0.00052 -0.00016

Os5 moved by 0.00750 -0.01299 0.00000; energy -155852.321348
Pd1 0.00001 0.00014 0.00008
Pd2 0.00384 -0.00689 0.00011
Pd3 -0.00008 0.00035 0.00012
Pd4 -0.00002 -0.00002 -0.00010
Pd5 -0.00008 -0.00022 0.00000
Pd6 0.00011 -0.00016 0.00010
Os1 -0.00018 0.00025 0.00023
Os2 0.00011 -0.00010 0.00002
Os3 0.00040 -0.00083 -0.00022
Os4 -0.00089 0.00150 -0.00011
Os5 -0.08361 0.14516 -0.00035
Os6 -0.00133 0.00211 0.00000
Os7 0.00084 -0.00170 -0.00052
Os8 0.04113 -0.07078 0.00245
Os9 0.03953 -0.06854 -0.00176
Os10 0.00022 -0.00027 -0.00004

Os5 moved by 0.00000 0.00067 -0.01498; energy -155852.319990
Pd1 0.00000 0.00020 -0.00076
Pd2 0.00000 0.00016 -0.02438
Pd3 0.00000 0.00001 -0.00026
Pd4 0.00000 -0.00017 0.00023
Pd5 0.00000 -0.00023 -0.00006
Pd6 0.00000 -0.00001 0.00058
Os1 0.00000 0.00014 0.00805
Os2 0.00000 0.00021 -0.00023
Os3 0.00000 -0.00040 -0.00308
Os4 0.00000 -0.00013 0.00288
Os5 0.00000 -0.00733 0.35156
Os6 0.00000 0.00018 -0.02213
Os7 0.00000 0.00001 -0.01522
Os8 0.00000 0.00343 -0.11840
Os9 0.00000 0.00368 -0.17932
Os10 0.00000 0.00024 0.00053

Os5 moved by 0.00000 -0.00067 0.01498; energy -155852.319945
Pd1 0.00000 0.00011 0.00092
Pd2 0.00000 -0.00043 0.02426
Pd3 0.00000 0.00007 0.00046
Pd4 0.00000 -0.00007 -0.00045
Pd5 0.00000 -0.00010 0.00010
Pd6 0.00000 -0.00015 -0.00039
Os1 0.00000 0.00002 -0.00770
Os2 0.00000 0.00015 0.00022
Os3 0.00000 -0.00011 0.00274
Os4 0.00000 0.00001 -0.00309
Os5 0.00000 0.00794 -0.34859
Os6 0.00000 -0.00023 0.02228
Os7 0.00000 0.00002 0.01431
Os8 0.00000 -0.00343 0.13091
Os9 0.00000 -0.00384 0.16457
Os10 0.00000 0.00003 -0.00054

Os6 moved by -0.00750 0.01299 0.00000; energy -155852.321437
Pd1 -0.00003 0.00028 0.00001
Pd2 0.00005 -0.00014 -0.00003
Pd3 0.00002 0.00005 0.00014
Pd4 0.00000 -0.00018 -0.00005
Pd5 -0.00004 -0.00008 0.00002
Pd6 0.00003 -0.00012 0.00015
Os1 -0.04006 0.06904 0.00165
Os2 0.00015 -0.00002 0.00006
Os3 0.00036 -0.00077 -0.00006
Os4 0.00055 -0.00047 -0.00014
Os5 0.00133 -0.00184 -0.00031
Os6 0.07683 -0.13356 -0.00010
Os7 -0.03883 0.06700 -0.00139
Os8 0.00115 -0.00150 0.00034
Os9 -0.00143 0.00216 -0.00003
Os10 -0.00008 0.00014 -0.00024

Os6 moved by 0.00750 -0.01299 0.00000; energy -155852.321449
Pd1 0.00003 0.00002 0.00010
Pd2 -0.00005 -0.00013 0.00005
Pd3 -0.00002 0.00004 0.00007
Pd4 0.00000 -0.00005 -0.00012
Pd5 0.00003 -0.00026 0.00000
Pd6 -0.00004 -0.00004 0.00007
Os1 0.03963 -0.06918 0.00254
Os2 -0.00012 0.00044 0.00031
Os3 -0.00034 0.00026 -0.00040
Os4 -0.00017 0.00057 -0.00055
Os5 -0.00133 0.00242 0.00025
Os6 -0.07688 0.13356 -0.00025
Os7 0.03858 -0.06715 -0.00201
Os8 -0.00083 0.00197 0.00025
Os9 0.00144 -0.00256 -0.00025
Os10 0.00006 0.00010 -0.00004

Os6 moved by 0.00000 0.00067 -0.01498; energy -155852.320242
Pd1 0.00000 0.00017 -0.00028
Pd2 0.00000 -0.00007 -0.00009
Pd3 0.00000 -0.00002 0.00013
Pd4 0.00000 -0.00007 -0.00015
Pd5 0.00000 -0.00015 -0.00034
Pd6 0.00000 -0.00020 -0.00063
Os1 0.00000 0.00387 -0.11701
Os2 0.00000 0.00011 0.00692
Os3 0.00000 -0.00043 -0.02219
Os4 0.00000 0.00002 -0.01454
Os5 0.00000 0.00029 -0.02231
Os6 0.00000 -0.00695 0.30073
Os7 0.00000 0.00334 -0.12780
Os8 0.00000 -0.00003 -0.01377
Os9 0.00000 -0.00002 0.00891
Os10 0.00000 0.00014 0.00243

Os6 moved by 0.00000 -0.00067 0.01498; energy -155852.320443
Pd1 0.00000 0.00014 0.00039
Pd2 0.00000 -0.00020 0.00009
Pd3 0.00000 0.00010 0.00007
Pd4 0.00000 -0.00017 -0.00003
Pd5 0.00000 -0.00019 0.00035
Pd6 0.00000 0.00004 0.00089
Os1 0.00000 -0.00407 0.12932
Os2 0.00000 0.00029 -0.00685
Os3 0.00000 -0.00010 0.02192
Os4 0.00000 -0.00008 0.01420
Os5 0.00000 0.00029 0.02213
Os6 0.00000 0.00696 -0.30114
Os7 0.00000 -0.00308 0.11623
Os8 0.00000 0.00035 0.01400
Os9 0.00000 -0.00039 -0.00903
Os10 0.00000 0.00010 -0.00251

Os7 moved by -0.00750 0.01299 0.00000; energy -155852.321579
Pd1 -0.00006 0.00014 0.00007
Pd2 -0.00017 0.00001 -0.00006
Pd3 0.00007 -0.00009 0.00008
Pd4 0.00004 -0.00010 -0.00010
Pd5 0.00003 -0.00029 -0.00001
Pd6 -0.00017 0.00032 0.00016
Os1 0.00060 -0.00133 0.00017
Os2 0.00062 -0.00090 0.00011
Os3 -0.00111 0.00156 0.00006
Os4 0.00243 -0.00378 -0.00046
Os5 -0.00113 0.00183 0.00005
Os6 -0.03866 0.06709 0.00178
Os7 0.07076 -0.12260 0.00002
Os8 -0.03373 0.05889 -0.00185
Os9 0.00135 -0.00243 0.00013
Os10 -0.00088 0.00170 -0.00014

Os7 moved by 0.00750 -0.01299 0.00000; energy -155852.321504
Pd1 0.00006 0.00018 0.00002
Pd2 0.00018 -0.00027 -0.00006
Pd3 -0.00009 0.00017 0.00014
Pd4 -0.00005 -0.00014 -0.00007
Pd5 -0.00004 -0.00005 0.00002
Pd6 0.00018 -0.00047 0.00014
Os1 -0.00096 0.00126 0.00037
Os2 -0.00064 0.00130 0.00002
Os3 0.00112 -0.00208 -0.00020
Os4 -0.00243 0.00368 -0.00013
Os5 0.00084 -0.00142 -0.00009
Os6 0.03876 -0.06706 0.00134
Os7 -0.07032 0.12279 -0.00023
Os8 0.03388 -0.05846 -0.00102
Os9 -0.00138 0.00202 -0.00009
Os10 0.00089 -0.00145 -0.00016

Os7 moved by 0.00000 0.00067 -0.01498; energy -155852.320402
Pd1 0.00000 0.00007 0.00070
Pd2 0.00000 -0.00014 0.00290
Pd3 0.00000 0.00005 0.00039
Pd4 0.00000 -0.00003 -0.00026
Pd5 0.00000 -0.00018 0.00024
Pd6 0.00000 -0.00003 -0.00025
Os1 0.00000 -0.00021 -0.01409
Os2 0.00000 0.00021 0.00362
Os3 0.00000 -0.00006 0.00737
Os4 0.00000 0.00003 -0.02378
Os5 0.00000 0.00049 -0.01452
Os6 0.00000 0.00295 -0.11618
Os7 0.00000 -0.00645 0.28709
Os8 0.00000 0.00374 -0.11095
Os9 0.00000 -0.00058 -0.01906
Os10 0.00000 0.00013 -0.00321

Os7 moved by 0.00000 -0.00067 0.01498; energy -155852.320472
Pd1 0.00000 0.00024 -0.00059
Pd2 0.00000 -0.00013 -0.00291
Pd3 0.00000 0.00003 -0.00017
Pd4 0.00000 -0.00022 0.00009
Pd5 0.00000 -0.00015 -0.00023
Pd6 0.00000 -0.00014 0.00042
Os1 0.00000 0.00033 0.01430
Os2 0.00000 0.00019 -0.00365
Os3 0.00000 -0.00046 -0.00770
Os4 0.00000 -0.00013 0.02370
Os5 0.00000 0.00009 0.01497
Os6 0.00000 -0.00325 0.12785
Os7 0.00000 0.00646 -0.28871
Os8 0.00000 -0.00316 0.10101
Os9 0.00000 0.00016 0.01840
Os10 0.00000 0.00012 0.00321

Os8 moved by -0.00750 0.01299 0.00000; energy -155852.321481
Pd1 0.00013 -0.00008 0.00005
Pd2 0.00013 -0.00041 0.00000
Pd3 -0.00010 0.00034 0.00007
Pd4 -0.00007 0.00000 -0.00003
Pd5 0.00002 -0.00021 -0.00001
Pd6 0.00008 -0.00022 0.00005
Os1 0.00019 -0.00017 0.00044
Os2 -0.00054 0.00104 0.00008
Os3 0.00041 -0.00090 -0.00031
Os4 -0.00128 0.00201 -0.00014
Os5 -0.04109 0.07126 -0.00166
Os6 0.00111 -0.00168 -0.00011
Os7 -0.03393 0.05859 0.00113
Os8 0.07286 -0.12631 0.00051
Os9 0.00171 -0.00266 -0.00001
Os10 0.00035 -0.00058 -0.00005

Os8 moved by 0.00750 -0.01299 0.00000; energy -155852.321522
Pd1 -0.00013 0.00040 0.00004
Pd2 -0.00013 0.00014 -0.00005
Pd3 0.00009 -0.00026 0.00011
Pd4 0.00007 -0.00024 -0.00014
Pd5 -0.00002 -0.00013 0.00002
Pd6 -0.00008 0.00006 0.00013
Os1 -0.00018 0.00029 -0.00009
Os2 0.00053 -0.00065 -0.00003
Os3 -0.00039 0.00041 -0.00015
Os4 0.00127 -0.00210 0.00007
Os5 0.04078 -0.07085 -0.00206
Os6 -0.00086 0.00178 -0.00029
Os7 0.03368 -0.05876 0.00186
Os8 -0.07292 0.12663 0.00043
Os9 -0.00135 0.00245 0.00013
Os10 -0.00036 0.00083 0.00002

Os8 moved by 0.00000 0.00067 -0.01498; energy -155852.320629
Pd1 0.00000 0.00020 -0.00011
Pd2 0.00000 -0.00019 -0.00307
Pd3 0.00000 0.00005 -0.00003
Pd4 0.00000 -0.00022 0.00012
Pd5 0.00000 -0.00014 -0.00001
Pd6 0.00000 -0.00007 0.00006
Os1 0.00000 -0.00010 -0.02229
Os2 0.00000 0.00020 -0.00298
Os3 0.00000 -0.00022 0.00303
Os4 0.00000 -0.00018 0.00775
Os5 0.00000 0.00396 -0.13086
Os6 0.00000 -0.00015 -0.01395
Os7 0.00000 0.00338 -0.10107
Os8 0.00000 -0.00642 0.28388
Os9 0.00000 -0.00025 -0.02138
Os10 0.00000 0.00014 0.00092

Os8 moved by 0.00000 -0.00067 0.01498; energy -155852.320329
Pd1 0.00000 0.00012 0.00022
Pd2 0.00000 -0.00008 0.00307
Pd3 0.00000 0.00002 0.00024
Pd4 0.00000 -0.00003 -0.00032
Pd5 0.00000 -0.00019 0.00002
Pd6 0.00000 -0.00009 0.00012
Os1 0.00000 0.00023 0.02286
Os2 0.00000 0.00020 0.00309
Os3 0.00000 -0.00028 -0.00352
Os4 0.00000 0.00006 -0.00794
Os5 0.00000 -0.00305 0.11846
Os6 0.00000 0.00013 0.01381
Os7 0.00000 -0.00363 0.11090
Os8 0.00000 0.00668 -0.28118
Os9 0.00000 -0.00020 0.02112
Os10 0.00000 0.00011 -0.00097

Os9 moved by -0.00750 0.01299 0.00000; energy -155852.321924
Pd1 0.00007 0.00004 0.00009
Pd2 -0.00639 0.01042 -0.00055
Pd3 -0.00027 0.00055 0.00020
Pd4 -0.00009 0.00007 -0.00016
Pd5 0.00001 -0.00026 -0.00001
Pd6 0.00010 -0.00024 0.00006
Os1 -0.00026 0.00047 0.00013
Os2 -0.00018 0.00039 -0.00004
Os3 0.00042 -0.00091 -0.00026
Os4 -0.00122 0.00190 0.00002
Os5 -0.03917 0.06885 0.00097
Os6 -0.00142 0.00235 -0.00012
Os7 0.00137 -0.00223 -0.00013
Os8 0.00169 -0.00230 0.00061
Os9 0.04486 -0.07849 -0.00085
Os10 0.00048 -0.00061 0.00007

Os9 moved by 0.00750 -0.01299 0.00000; energy -155852.321934
Pd1 -0.00008 0.00026 0.00001
Pd2 0.00604 -0.01090 -0.00022
Pd3 0.00027 -0.00047 0.00009
Pd4 0.00008 -0.00031 -0.00002
Pd5 -0.00001 -0.00007 0.00002
Pd6 -0.00010 0.00008 0.00014
Os1 0.00025 -0.00036 0.00040
Os2 0.00019 0.00001 0.00019
Os3 -0.00042 0.00040 -0.00013
Os4 0.00121 -0.00201 -0.00030
Os5 0.03982 -0.06789 0.00140
Os6 0.00144 -0.00237 -0.00002
Os7 -0.00137 0.00222 -0.00057
Os8 -0.00136 0.00281 0.00080
Os9 -0.04549 0.07772 -0.00157
Os10 -0.00049 0.00086 -0.00022

Os9 moved by 0.00000 0.00067 -0.01498; energy -155852.320293
Pd1 0.00000 0.00007 0.00127
Pd2 0.00000 0.00071 -0.08309
Pd3 0.00000 0.00014 -0.00430
Pd4 0.00000 -0.00002 -0.00097
Pd5 0.00000 -0.00022 0.00002
Pd6 0.00000 -0.00016 -0.00033
Os1 0.00000 0.00014 0.00119
Os2 0.00000 0.00017 0.00100
Os3 0.00000 -0.00011 0.00101
Os4 0.00000 0.00001 -0.00351
Os5 0.00000 0.00387 -0.16437
Os6 0.00000 -0.00002 0.00909
Os7 0.00000 -0.00023 -0.01910
Os8 0.00000 0.00010 -0.02090
Os9 0.00000 -0.00452 0.28374
Os10 0.00000 0.00008 -0.00075

Os9 moved by 0.00000 -0.00067 0.01498; energy -155852.320545
Pd1 0.00000 0.00024 -0.00110
Pd2 0.00000 -0.00086 0.07842
Pd3 0.00000 -0.00007 0.00441
Pd4 0.00000 -0.00023 0.00078
Pd5 0.00000 -0.00010 0.00002
Pd6 0.00000 -0.00001 0.00047
Os1 0.00000 0.00000 -0.00101
Os2 0.00000 0.00020 -0.00100
Os3 0.00000 -0.00038 -0.00136
Os4 0.00000 -0.00013 0.00332
Os5 0.00000 -0.00361 0.17948
Os6 0.00000 -0.00002 -0.00885
Os7 0.00000 0.00026 0.01836
Os8 0.00000 0.00021 0.02159
Os9 0.00000 0.00430 -0.29431
Os10 0.00000 0.00019 0.00078

Os10 moved by -0.00750 0.01299 0.00000; energy -155852.321700
Pd1 -0.00003 0.00012 0.00005
Pd2 -0.00009 -0.00007 0.00001
Pd3 -0.00002 0.00011 0.00008
Pd4 -0.00002 -0.00005 -0.00007
Pd5 -0.00033 0.00040 0.00008
Pd6 -0.01539 0.02638 0.00115
Os1 -0.00111 0.00195 -0.00002
Os2 -0.04513 0.07813 -0.00177
Os3 0.00014 -0.00073 -0.00040
Os4 0.00102 -0.00176 0.00025
Os5 -0.00023 0.00068 -0.00013
Os6 -0.00006 0.00001 -0.00016
Os7 -0.00089 0.00158 0.00014
Os8 0.00036 -0.00054 0.00008
Os9 0.00049 -0.00093 -0.00002
Os10 0.06130 -0.10528 0.00074

Os10 moved by 0.00750 -0.01299 0.00000; energy -155852.321679
Pd1 0.00002 0.00019 0.00005
Pd2 0.00009 -0.00020 -0.00006
Pd3 0.00002 -0.00002 0.00015
Pd4 0.00003 -0.00018 -0.00013
Pd5 0.00031 -0.00074 0.00002
Pd6 0.01538 -0.02655 0.00104
Os1 0.00109 -0.00185 0.00013
Os2 0.04502 -0.07779 -0.00146
Os3 -0.00045 0.00004 -0.00045
Os4 -0.00101 0.00166 0.00013
Os5 0.00021 -0.00012 0.00002
Os6 0.00007 -0.00003 -0.00013
Os7 0.00088 -0.00158 0.00002
Os8 -0.00035 0.00086 0.00016
Os9 -0.00048 0.00054 -0.00005
Os10 -0.06086 0.10578 0.00056

Os10 moved by 0.00000 0.00067 -0.01498; energy -155852.320270
Pd1 0.00000 0.00039 -0.00069
Pd2 0.00000 -0.00006 -0.00017
Pd3 0.00000 -0.00010 0.00002
Pd4 0.00000 -0.00035 0.00071
Pd5 0.00000 -0.00010 -0.00348
Pd6 0.00000 0.00117 -0.08632
Os1 0.00000 0.00011 0.00722
Os2 0.00000 0.00472 -0.18593
Os3 0.00000 -0.00031 -0.01617
Os4 0.00000 -0.00030 -0.01881
Os5 0.00000 0.00039 0.00059
Os6 0.00000 0.00010 0.00239
Os7 0.00000 0.00009 -0.00316
Os8 0.00000 0.00014 0.00103
Os9 0.00000 -0.00041 -0.00090
Os10 0.00000 -0.00546 0.30368

Os10 moved by 0.00000 -0.00067 0.01498; energy -155852.320429
Pd1 0.00000 -0.00007 0.00083
Pd2 0.00000 -0.00021 0.00016
Pd3 0.00000 0.00018 0.00017
Pd4 0.00000 0.00010 -0.00097
Pd5 0.00000 -0.00023 0.00375
Pd6 0.00000 -0.00148 0.09199
Os1 0.00000 0.00004 -0.00717
Os2 0.00000 -0.00404 0.17202
Os3 0.00000 -0.00021 0.01492
Os4 0.00000 0.00018 0.01950
Os5 0.00000 0.00021 -0.00048
Os6 0.00000 -0.00013 -0.00256
Os7 0.00000 -0.00006 0.00326
Os8 0.00000 0.00014 -0.00086
Os9 0.00000 0.00000 0.00065
Os10 0.00000 0.00558 -0.29520
```

The force constants are Φ(iα, jβ) = −ΔF(jβ)/Δu(iα), with the forces at rest taken off. In the first cell the force on Pd1 changes by -0.02603 eV/Å along its shift, so its spring that way is 0.02603/0.015 = 1.735 eV/Å² from this one sense. The two senses are averaged, and symmetry supplies the other atoms.

An exact Φ is symmetric, and each row sums to zero over the atoms, since moving the whole crystal costs nothing. The raw one is asymmetric by 0.00015 eV/Å² in root mean square and 0.0016 at most, and its sums miss zero by up to 0.00036. Both faults were taken out. That repair, weighted by the masses and applied to a mode's eigenvector, measures the mode's noise, which is taken as no less than the root-mean-square asymmetry divided by the mode's mean mass, weighted by the squared displacements. For the lowest mode its size is 2.4e-06 eV/Å²/amu, which is worth 521.47 × √2.4e-06 = 0.8 cm⁻¹. A mode whose frequency is under its own noise can't be told from zero.

Each site's own block of Φ gives the springs that hold it when all other atoms stand still, and the frequencies at which it would rattle alone:

| Site | Atoms | Principal springs (eV/Å²) | Lone frequencies (cm⁻¹) |
| --- | --- | --- | --- |
| Pd1 | 1 | 1.70 1.75 10.37 | 66 67 163 |
| Pd2 | 1 | 1.81 1.83 11.68 | 68 68 173 |
| Pd3 | 1 | 1.19 1.20 9.72 | 55 55 158 |
| Pd4 | 1 | 1.65 1.67 10.21 | 65 65 162 |
| Pd5 | 1 | 1.31 1.32 9.85 | 58 58 159 |
| Pd6 | 1 | 2.48 2.50 12.03 | 80 80 175 |
| Os1 | 1 | 10.17 10.23 19.96 | 121 121 169 |
| Os2 | 1 | 11.03 11.04 23.03 | 126 126 181 |
| Os3 | 1 | 9.69 9.70 18.82 | 118 118 164 |
| Os4 | 1 | 9.52 9.57 19.30 | 117 117 166 |
| Os5 | 1 | 11.14 11.16 23.36 | 126 126 183 |
| Os6 | 1 | 10.25 10.28 20.08 | 121 121 169 |
| Os7 | 1 | 9.41 9.44 19.21 | 116 116 166 |
| Os8 | 1 | 9.72 9.74 18.85 | 118 118 164 |
| Os9 | 1 | 6.01 6.02 19.29 | 93 93 166 |
| Os10 | 1 | 8.12 8.14 19.98 | 108 108 169 |

### The modes

Dividing Φ by the square roots of the two masses gives the dynamical matrix, whose eigenvalues are the squared frequencies. Three are the crystal's rigid translations, which leaves 45 optical modes. The matrix was first split by the point group's representations, so that each mode has a label however close two frequencies lie. By symmetry the optical modes are 30A′ + 15A″, allowed in both Raman and infrared spectra.

For the highest mode the eigenvalue is 0.1998 eV/Å²/amu, and 521.47 × √0.1998 = 233.1 cm⁻¹. The number of atoms that take part is the inverse of the sum of the squares of their shares of the kinetic energy.

| Mode | cm⁻¹ | THz | Symmetry | Allowed in | Atoms taking part | Kinetic energy and motion |
| --- | --- | --- | --- | --- | --- | --- |
| 1 | 23.6 | 0.71 | A′ | Raman and infrared | 5.9 | Pd 77%, Os 23% |
| 2 | 23.7 | 0.71 | A″ | Raman and infrared | 5.9 | Pd 77%, Os 23% |
| 3 | 25.3 | 0.76 | A″ | Raman and infrared | 10.8 | Os 66%, Pd 34% |
| 4 | 25.4 | 0.76 | A′ | Raman and infrared | 10.8 | Os 66%, Pd 34% |
| 5 | 44.7 | 1.34 | A″ | Raman and infrared | 5.2 | Pd 74%, Os 26% |
| 6 | 44.9 | 1.35 | A′ | Raman and infrared | 5.2 | Pd 74%, Os 26% |
| 7 | 49.3 | 1.48 | A″ | Raman and infrared | 10.7 | Os 62%, Pd 38% |
| 8 | 49.4 | 1.48 | A′ | Raman and infrared | 10.7 | Os 61%, Pd 39% |
| 9 | 51.5 | 1.54 | A′ | Raman and infrared | 9.8 | Os 78%, Pd 22% |
| 10 | 57.4 | 1.72 | A′ | Raman and infrared | 7.7 | Pd 69%, Os 31% |
| 11 | 63.4 | 1.90 | A″ | Raman and infrared | 6.5 | Pd 74%, Os 26% |
| 12 | 63.6 | 1.91 | A′ | Raman and infrared | 6.5 | Pd 75%, Os 25% |
| 13 | 69.1 | 2.07 | A″ | Raman and infrared | 7.9 | Pd 52%, Os 48% |
| 14 | 69.2 | 2.07 | A′ | Raman and infrared | 7.4 | Pd 54%, Os 46% |
| 15 | 78.4 | 2.35 | A′ | Raman and infrared | 5.1 | Pd 69%, Os 31% |
| 16 | 78.8 | 2.36 | A″ | Raman and infrared | 4.7 | Pd 71%, Os 29% |
| 17 | 86.8 | 2.60 | A″ | Raman and infrared | 8.8 | Pd 53%, Os 47% |
| 18 | 87.1 | 2.61 | A′ | Raman and infrared | 8.9 | Os 52%, Pd 48% |
| 19 | 89.8 | 2.69 | A″ | Raman and infrared | 6.0 | Pd 83%, Os 17% |
| 20 | 90.5 | 2.71 | A′ | Raman and infrared | 4.9 | Pd 88% |
| 21 | 100.0 | 3.00 | A′ | Raman and infrared | 10.2 | Os 76%, Pd 24% |
| 22 | 104.5 | 3.13 | A″ | Raman and infrared | 7.8 | Os 87% |
| 23 | 104.6 | 3.14 | A′ | Raman and infrared | 7.9 | Os 87% |
| 24 | 109.3 | 3.28 | A′ | Raman and infrared | 7.9 | Pd 68%, Os 32% |
| 25 | 122.2 | 3.66 | A″ | Raman and infrared | 7.5 | Os 96% |
| 26 | 122.3 | 3.67 | A′ | Raman and infrared | 7.5 | Os 96% |
| 27 | 142.1 | 4.26 | A′ | Raman and infrared | 6.8 | Os 99% |
| 28 | 142.1 | 4.26 | A″ | Raman and infrared | 6.8 | Os 99% |
| 29 | 143.4 | 4.30 | A′ | Raman and infrared | 10.4 | Os 76%, Pd 24% |
| 30 | 152.3 | 4.57 | A′ | Raman and infrared | 10.4 | Pd 61%, Os 39% |
| 31 | 157.8 | 4.73 | A″ | Raman and infrared | 6.5 | Os 100% |
| 32 | 157.8 | 4.73 | A′ | Raman and infrared | 6.5 | Os 100% |
| 33 | 164.4 | 4.93 | A″ | Raman and infrared | 6.8 | Os 100% |
| 34 | 164.4 | 4.93 | A′ | Raman and infrared | 6.7 | Os 100% |
| 35 | 166.8 | 5.00 | A″ | Raman and infrared | 6.7 | Os 100% |
| 36 | 167.1 | 5.01 | A′ | Raman and infrared | 6.7 | Os 100% |
| 37 | 173.5 | 5.20 | A′ | Raman and infrared | 10.9 | Os 72%, Pd 28% |
| 38 | 178.7 | 5.36 | A′ | Raman and infrared | 8.8 | Os 87% |
| 39 | 190.3 | 5.70 | A′ | Raman and infrared | 6.1 | Os 93% |
| 40 | 192.8 | 5.78 | A′ | Raman and infrared | 8.1 | Pd 63%, Os 37% |
| 41 | 207.8 | 6.23 | A′ | Raman and infrared | 6.9 | Pd 77%, Os 23% |
| 42 | 213.7 | 6.41 | A′ | Raman and infrared | 9.0 | Os 85% |
| 43 | 221.5 | 6.64 | A′ | Raman and infrared | 6.5 | Pd 86% |
| 44 | 228.9 | 6.86 | A′ | Raman and infrared | 5.3 | Os 93% |
| 45 | 233.1 | 6.99 | A′ | Raman and infrared | 6.0 | Os 89% |

The eigenvectors of the lowest and highest modes follow, weighted by mass and of unit length, with one partner of any degenerate set:

| Atom | 24 cm⁻¹ (A′) | 24 cm⁻¹ (A″) | 25 cm⁻¹ (A″) | 229 cm⁻¹ (A′) | 233 cm⁻¹ (A′) |
| --- | --- | --- | --- | --- | --- |
| Pd1 | 0.000 0.508 -0.001 | -0.512 0.000 0.000 | -0.174 0.000 0.000 | 0.000 0.000 -0.006 | 0.000 0.001 0.055 |
| Pd2 | 0.000 0.011 0.000 | -0.017 0.000 0.000 | -0.307 0.000 0.000 | 0.000 0.000 -0.168 | 0.000 0.000 0.058 |
| Pd3 | 0.000 0.359 -0.001 | -0.355 0.000 0.000 | -0.308 0.000 0.000 | 0.000 0.000 0.064 | 0.000 0.000 -0.044 |
| Pd4 | 0.000 0.503 -0.001 | -0.506 0.000 0.000 | 0.011 0.000 0.000 | 0.000 0.000 -0.038 | 0.000 -0.001 -0.081 |
| Pd5 | 0.000 0.339 0.000 | -0.338 0.000 0.000 | 0.209 0.000 0.000 | 0.000 0.000 0.091 | 0.000 0.000 0.142 |
| Pd6 | 0.000 0.106 0.000 | -0.102 0.000 0.000 | 0.285 0.000 0.000 | 0.000 0.000 -0.176 | 0.000 0.000 -0.276 |
| Os1 | 0.000 -0.176 0.000 | 0.177 0.000 0.000 | 0.084 0.000 0.000 | 0.000 0.000 -0.124 | 0.000 0.000 0.252 |
| Os2 | 0.000 -0.039 0.000 | 0.044 0.000 0.000 | 0.340 0.000 0.000 | 0.000 0.000 -0.259 | 0.000 0.001 -0.543 |
| Os3 | 0.000 -0.092 0.000 | 0.096 0.000 0.000 | 0.278 0.000 0.000 | 0.000 0.001 0.098 | 0.000 0.000 0.308 |
| Os4 | 0.000 -0.141 0.000 | 0.144 0.000 0.000 | 0.186 0.000 0.000 | 0.000 0.000 0.018 | 0.000 0.000 -0.235 |
| Os5 | 0.000 -0.174 0.000 | 0.169 0.000 0.000 | -0.309 0.000 0.000 | 0.000 0.001 -0.587 | 0.000 0.000 0.198 |
| Os6 | 0.000 -0.197 0.000 | 0.198 0.000 0.000 | -0.024 0.000 0.000 | 0.000 -0.001 0.215 | 0.000 0.001 -0.219 |
| Os7 | 0.000 -0.204 0.000 | 0.203 0.000 0.000 | -0.131 0.000 0.000 | 0.000 0.000 -0.238 | 0.000 0.000 0.150 |
| Os8 | 0.000 -0.196 0.000 | 0.193 0.000 0.000 | -0.235 0.000 0.000 | 0.000 0.000 0.341 | 0.000 0.000 -0.136 |
| Os9 | 0.000 -0.154 0.000 | 0.149 0.000 0.000 | -0.343 0.000 0.000 | 0.000 -0.001 0.451 | 0.000 0.000 -0.147 |
| Os10 | 0.000 0.008 0.000 | -0.004 0.000 0.000 | 0.366 0.000 0.000 | 0.000 0.000 0.260 | 0.000 0.000 0.481 |

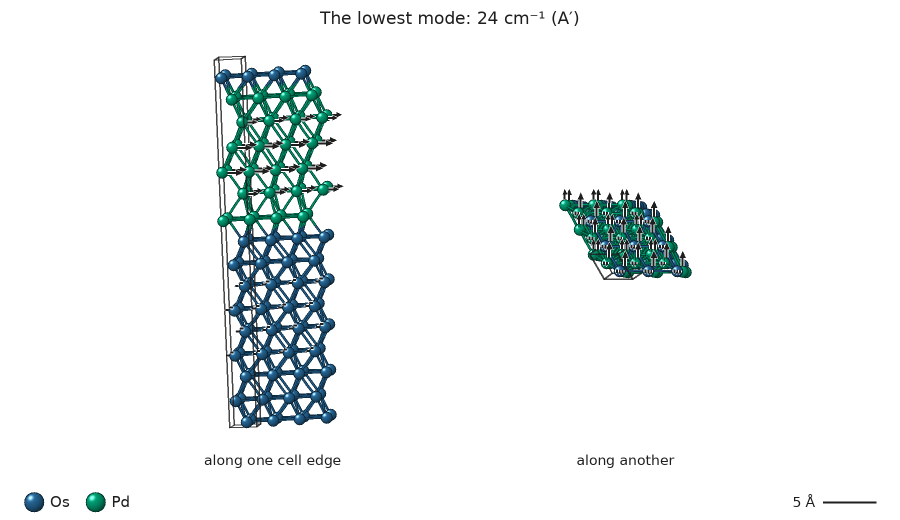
The lowest mode of polymorph S5 of Os5Pd3, at 24 cm⁻¹ (A′). Its kinetic energy and motion: Pd 77%, Os 23%. The arrows give the atoms' displacements, much enlarged and seen along two edges of the cell. Those under 15% of the largest are left out.

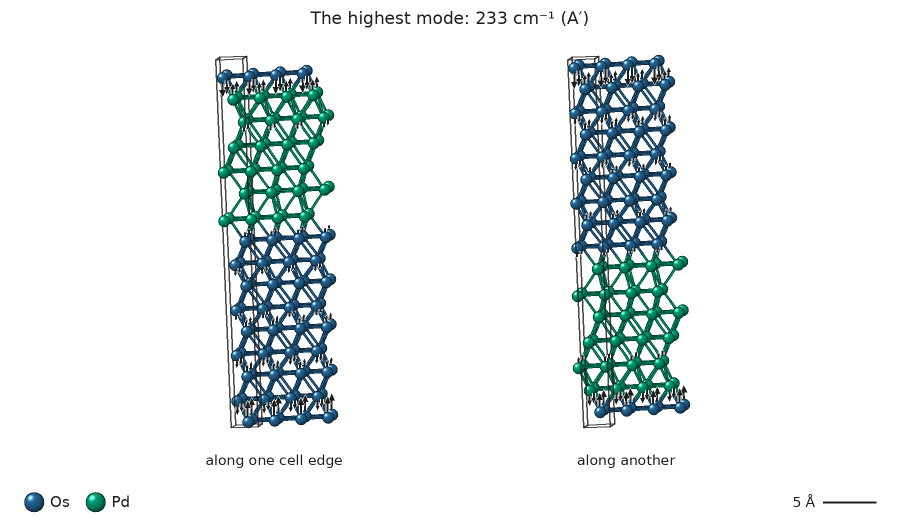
The highest mode of polymorph S5 of Os5Pd3, at 233 cm⁻¹ (A′). Its kinetic energy and motion: Os 89%. The arrows give the atoms' displacements, much enlarged and seen along two edges of the cell. Those under 15% of the largest are left out.

### Convergence and error bars

To test the settings, a mode was frozen in, by 0.03 Å for the atom that moves most, in both senses. The table has its normal coordinate Q in Å √amu, and the returned forces projected on it, in eV/(Å √amu). The frequency is 521.47 times the root of (F₋ − F₊)/2Q.

| Mode | k-mesh | Cutoff (eV) | Q | F₊ | F₋ | cm⁻¹ |
| --- | --- | --- | --- | --- | --- | --- |
| 24 cm⁻¹ (A′) | 15×15×1 | 500 | 0.60892 | -0.001243 | 0.001242 | 23.55 |
| 24 cm⁻¹ (A′) | 22×22×2 | 500 | 0.60892 | -0.001156 | 0.001351 | 23.66 |
| 24 cm⁻¹ (A′) | 15×15×1 | 650 | 0.60892 | -0.001243 | 0.001242 | 23.56 |
| 233 cm⁻¹ (A′) | 15×15×1 | 500 | 0.76258 | -0.150033 | 0.155410 | 233.37 |
| 233 cm⁻¹ (A′) | 22×22×2 | 500 | 0.76258 | -0.146904 | 0.153161 | 231.30 |
| 233 cm⁻¹ (A′) | 15×15×1 | 650 | 0.76258 | -0.150075 | 0.155308 | 233.34 |

So the mode at 24 cm⁻¹ (A′) moves by 0.10 for the finer mesh, 0.00 for the higher cutoff, 0.00 for freezing the mode in place of single atoms and 0.01 for the noise in the force constants, which add in quadrature to ±0.2 cm⁻¹.

So the mode at 233 cm⁻¹ (A′) moves by 2.06 for the finer mesh, 0.02 for the higher cutoff, 0.28 for freezing the mode in place of single atoms and 0.00 for the noise in the force constants, which add in quadrature to ±2.1 cm⁻¹.

The error bars are numerical, and rounded up. They leave out the functional's own error, which is usually the larger, and all effects of temperature.

### Against the learned potential

The search for structures calculated the same modes in its learned interatomic potential, which is neither PET-MAD nor PET-OMat, and returned the frequencies in the last column.

| Place | DFT (cm⁻¹) | Potential (cm⁻¹) |
| --- | --- | --- |
| 1 | 24 | 25 |
| 2 | 24 | 25 |
| 3 | 25 | 25 |
| 4 | 25 | 25 |
| 5 | 45 | 47 |
| 6 | 45 | 47 |
| 7 | 49 | 50 |
| 8 | 49 | 50 |
| 9 | 51 | 50 |
| 10 | 57 | 57 |
| 11 | 63 | 68 |
| 12 | 64 | 68 |
| 13 | 69 | 71 |
| 14 | 69 | 71 |
| 15 | 78 | 83 |
| 16 | 79 | 83 |
| 17 | 87 | 89 |
| 18 | 87 | 89 |
| 19 | 90 | 96 |
| 20 | 90 | 96 |
| 21 | 100 | 98 |
| 22 | 105 | 104 |
| 23 | 105 | 104 |
| 24 | 109 | 108 |
| 25 | 122 | 121 |
| 26 | 122 | 121 |
| 27 | 142 | 140 |
| 28 | 142 | 140 |
| 29 | 143 | 141 |
| 30 | 152 | 151 |
| 31 | 158 | 154 |
| 32 | 158 | 154 |
| 33 | 164 | 160 |
| 34 | 164 | 160 |
| 35 | 167 | 165 |
| 36 | 167 | 165 |
| 37 | 174 | 173 |
| 38 | 179 | 177 |
| 39 | 190 | 190 |
| 40 | 193 | 194 |
| 41 | 208 | 210 |
| 42 | 214 | 211 |
| 43 | 222 | 223 |
| 44 | 229 | 224 |
| 45 | 233 | 229 |

Paired in order of frequency, the learned potential's 45 optical modes differ from DFT's by 3 cm⁻¹ in root mean square, and by 6 at most. Above 100 cm⁻¹ the potential is 0.8% lower at the median. Its lowest is 25 cm⁻¹ and its highest 229. Each method is on its own relaxed cell.

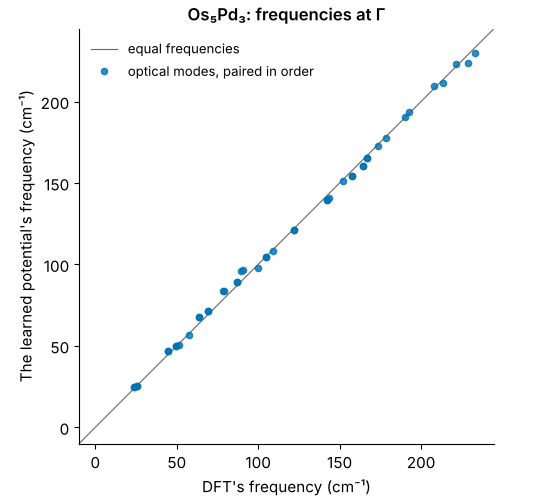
The optical frequencies at Γ of polymorph S5 of Os5Pd3, in the learned potential against DFT, paired in order of frequency and not by symmetry. An imaginary frequency is drawn as negative.


```
Our DFT code, r²SCAN+rVV10, a relaxation of the cell and the atoms: 16 atoms (Cm at rest), 15×15×1 k-points, 500 eV, 7 s on one NVIDIA H100 GPU
Our DFT code, r²SCAN+rVV10, the forces and stress at rest: 16 atoms (Cm at rest), 15×15×1 k-points, 500 eV, 4 s on one NVIDIA H100 GPU
Our DFT code, r²SCAN+rVV10, the forces of a displaced cell: 16 atoms (Cm at rest), 15×15×1 k-points, 500 eV, 4 s (median of 64 runs) on one NVIDIA H100 GPU
Our DFT code, r²SCAN+rVV10, the forces of a frozen mode: 16 atoms (Cm at rest), 15×15×1 k-points, 500 eV, 4 s (median of 4 runs) on one NVIDIA H100 GPU
Our DFT code, r²SCAN+rVV10, the forces of a frozen mode: 16 atoms (Cm at rest), 22×22×2 k-points, 500 eV, 7 s (median of 4 runs) on one NVIDIA H100 GPU
Our DFT code, r²SCAN+rVV10, the forces of a frozen mode: 16 atoms (Cm at rest), 15×15×1 k-points, 650 eV, 5 s (median of 4 runs) on one NVIDIA H100 GPU
```

### Limits

Only Γ was calculated, so these modes say nothing of distortions that enlarge the cell. They are harmonic, at 0 K.

## The vibrations under pressure: polymorph S5 of Os5Pd3

The modes are from r²SCAN+rVV10, in our DFT code. The log of the vibrations tells of the occupations.

Pressure shortens bonds and usually raises their frequencies, and a mode that falls instead may point to a coming distortion. The elastic constants and the atoms' shifts under strain, from strained cells, gave the cell and the atoms for a small pressure of each sign. Each of those cells then had its force constants calculated as the relaxed one had, by displacements of 0.015 Å in r²SCAN+rVV10, in our DFT code.

The relaxed cell was strained in each of the six ways, in both senses, with the atoms held at their fractional places. The stress in GPa, positive in tension, and the forces in eV/Å are from r²SCAN+rVV10 on a mesh of 16×16×1 k-points. Shears are engineering strains, and tensors are listed as xx, yy, zz, yz, xz and xy. Our DFT code returned:

```
strain xx +1%
stress 5.6637 1.9681 2.2320 -0.0687 0.0000 0.0000
Pd1 0.00000 0.00014 0.00322
Pd2 0.00000 -0.01883 0.05799
Pd3 0.00000 0.02042 -0.00552
Pd4 0.00000 -0.00109 -0.01130
Pd5 0.00000 -0.02431 0.01488
Pd6 0.00000 0.00219 -0.04286
Os1 0.00000 0.03873 -0.00693
Os2 0.00000 -0.04465 0.01183
Os3 0.00000 0.02696 -0.04764
Os4 0.00000 -0.03556 0.03698
Os5 0.00000 0.04530 0.07546
Os6 0.00000 -0.03645 0.00866
Os7 0.00000 0.03451 -0.03243
Os8 0.00000 -0.02816 0.03014
Os9 0.00000 -0.02076 -0.07406
Os10 0.00000 0.04156 -0.01842

strain xx -1%
stress -6.5951 -2.3723 -1.6291 0.0592 0.0000 0.0000
Pd1 0.00000 -0.00099 0.00759
Pd2 0.00000 0.02539 0.04045
Pd3 0.00000 -0.02181 0.00704
Pd4 0.00000 0.00196 -0.01865
Pd5 0.00000 0.02077 0.00579
Pd6 0.00000 -0.00215 0.00856
Os1 0.00000 -0.02910 -0.00666
Os2 0.00000 0.03690 -0.02704
Os3 0.00000 -0.03097 -0.04502
Os4 0.00000 0.04073 0.03293
Os5 0.00000 -0.04459 0.08248
Os6 0.00000 0.03289 0.00827
Os7 0.00000 -0.04369 -0.02395
Os8 0.00000 0.02929 0.03445
Os9 0.00000 0.01797 -0.15398
Os10 0.00000 -0.03261 0.04773

strain yy +1%
stress 1.9324 5.6991 2.2314 0.0550 0.0000 0.0000
Pd1 0.00000 -0.00075 0.00229
Pd2 0.00000 0.02413 0.05828
Pd3 0.00000 -0.02046 -0.00651
Pd4 0.00000 0.00210 -0.01064
Pd5 0.00000 0.01892 0.01518
Pd6 0.00000 -0.00248 -0.04213
Os1 0.00000 -0.02705 -0.00649
Os2 0.00000 0.03463 0.01131
Os3 0.00000 -0.02701 -0.04786
Os4 0.00000 0.03667 0.03690
Os5 0.00000 -0.04180 0.07347
Os6 0.00000 0.02991 0.00760
Os7 0.00000 -0.03899 -0.03246
Os8 0.00000 0.02591 0.03237
Os9 0.00000 0.01742 -0.07350
Os10 0.00000 -0.03116 -0.01779

strain yy -1%
stress -2.4133 -6.5506 -1.6313 -0.0758 0.0000 0.0000
Pd1 0.00000 -0.00013 0.00852
Pd2 0.00000 -0.02014 0.04050
Pd3 0.00000 0.02130 0.00781
Pd4 0.00000 -0.00161 -0.01929
Pd5 0.00000 -0.02479 0.00569
Pd6 0.00000 0.00195 0.00792
Os1 0.00000 0.04277 -0.00862
Os2 0.00000 -0.04861 -0.02655
Os3 0.00000 0.03016 -0.04485
Os4 0.00000 -0.03848 0.03374
Os5 0.00000 0.05015 0.08380
Os6 0.00000 -0.03990 0.01049
Os7 0.00000 0.03688 -0.02415
Os8 0.00000 -0.03239 0.03249
Os9 0.00000 -0.02226 -0.15444
Os10 0.00000 0.04509 0.04695

strain zz +1%
stress 1.6949 1.6847 6.8433 -0.0063 0.0000 0.0000
Pd1 0.00000 -0.00080 0.00503
Pd2 0.00000 0.00215 0.13120
Pd3 0.00000 -0.00025 0.00529
Pd4 0.00000 0.00023 -0.01447
Pd5 0.00000 -0.00145 -0.00161
Pd6 0.00000 -0.00004 -0.08932
Os1 0.00000 0.00597 -0.00921
Os2 0.00000 -0.00544 0.00959
Os3 0.00000 -0.00080 -0.02726
Os4 0.00000 0.00173 0.00955
Os5 0.00000 0.00268 0.03829
Os6 0.00000 -0.00292 0.00877
Os7 0.00000 -0.00404 0.00576
Os8 0.00000 -0.00107 0.01139
Os9 0.00000 -0.00185 0.08537
Os10 0.00000 0.00590 -0.16837

strain zz -1%
stress -2.1936 -2.2046 -6.6304 -0.0069 0.0000 0.0000
Pd1 0.00000 -0.00020 0.00578
Pd2 0.00000 0.00311 -0.03880
Pd3 0.00000 0.00008 -0.00510
Pd4 0.00000 0.00054 -0.01518
Pd5 0.00000 -0.00353 0.02470
Pd6 0.00000 0.00022 0.05799
Os1 0.00000 0.00504 -0.01082
Os2 0.00000 -0.00484 -0.03015
Os3 0.00000 -0.00025 -0.06798
Os4 0.00000 0.00075 0.06446
Os5 0.00000 0.00132 0.12740
Os6 0.00000 -0.00284 0.01135
Os7 0.00000 -0.00219 -0.06366
Os8 0.00000 -0.00072 0.05547
Os9 0.00000 -0.00172 -0.32691
Os10 0.00000 0.00523 0.21144

strain yz +2%
stress -0.3050 -0.1132 0.0983 3.6932 0.0000 0.0000
Pd1 0.00000 -0.00457 0.00533
Pd2 0.00000 0.05238 0.04448
Pd3 0.00000 0.00502 0.00168
Pd4 0.00000 -0.00034 -0.01466
Pd5 0.00000 -0.02099 0.01268
Pd6 0.00000 -0.04335 -0.01359
Os1 0.00000 0.01668 -0.00601
Os2 0.00000 0.01317 -0.00497
Os3 0.00000 0.02082 -0.04873
Os4 0.00000 -0.03534 0.03611
Os5 0.00000 -0.02643 0.07762
Os6 0.00000 -0.01284 0.00776
Os7 0.00000 0.03967 -0.02936
Os8 0.00000 -0.03421 0.03399
Os9 0.00000 0.18482 -0.12158
Os10 0.00000 -0.15449 0.01927

strain yz -2%
stress -0.0437 -0.3816 0.0971 -3.7199 0.0000 0.0000
Pd1 0.00000 0.00323 0.00626
Pd2 0.00000 -0.05763 0.04534
Pd3 0.00000 0.00121 0.00098
Pd4 0.00000 0.00228 -0.01516
Pd5 0.00000 0.00770 0.01079
Pd6 0.00000 0.03899 -0.01397
Os1 0.00000 0.01984 -0.00191
Os2 0.00000 -0.04907 -0.00462
Os3 0.00000 0.00368 -0.05152
Os4 0.00000 0.01333 0.03667
Os5 0.00000 0.05355 0.07699
Os6 0.00000 -0.01805 0.00431
Os7 0.00000 -0.02099 -0.03083
Os8 0.00000 0.00627 0.03714
Os9 0.00000 -0.19173 -0.12120
Os10 0.00000 0.18739 0.02074

strain xz +2%
stress -0.2355 -0.1873 0.0982 -0.0019 3.7120 -0.1407
Pd1 -0.00270 -0.00030 0.00559
Pd2 0.05545 0.00756 0.04499
Pd3 0.00152 -0.00328 0.00096
Pd4 -0.00169 -0.00013 -0.01467
Pd5 -0.01396 0.00150 0.01188
Pd6 -0.04232 0.00233 -0.01380
Os1 0.00075 -0.00749 -0.00409
Os2 0.02958 0.00825 -0.00459
Os3 0.00930 -0.01352 -0.05034
Os4 -0.02571 0.01352 0.03655
Os5 -0.03890 -0.01016 0.07703
Os6 0.00004 0.01028 0.00620
Os7 0.03189 -0.01578 -0.03020
Os8 -0.02079 0.01211 0.03561
Os9 0.18710 0.00060 -0.12112
Os10 -0.16955 -0.00549 0.02001

strain xz -2%
stress -0.2355 -0.1873 0.0982 -0.0019 -3.7120 0.1407
Pd1 0.00270 -0.00030 0.00559
Pd2 -0.05545 0.00756 0.04499
Pd3 -0.00152 -0.00328 0.00096
Pd4 0.00169 -0.00013 -0.01467
Pd5 0.01396 0.00150 0.01188
Pd6 0.04232 0.00233 -0.01380
Os1 -0.00075 -0.00749 -0.00409
Os2 -0.02958 0.00825 -0.00459
Os3 -0.00930 -0.01352 -0.05034
Os4 0.02571 0.01352 0.03655
Os5 0.03890 -0.01016 0.07703
Os6 -0.00004 0.01028 0.00620
Os7 -0.03189 -0.01578 -0.03020
Os8 0.02079 0.01211 0.03561
Os9 -0.18709 0.00060 -0.12112
Os10 0.16955 -0.00549 0.02001

strain xy +2%
stress -0.2433 -0.4457 0.3225 -0.0050 -0.1357 3.9631
Pd1 0.00158 -0.00046 0.00542
Pd2 -0.04361 0.00234 0.04667
Pd3 0.04181 -0.00034 0.00053
Pd4 -0.00335 0.00034 -0.01486
Pd5 -0.04472 -0.00227 0.01037
Pd6 0.00427 0.00052 -0.01380
Os1 0.06962 0.00325 -0.00419
Os2 -0.08296 -0.00272 -0.00465
Os3 0.05791 -0.00218 -0.04566
Os4 -0.07484 0.00259 0.03221
Os5 0.09070 0.00018 0.07394
Os6 -0.06971 -0.00076 0.00704
Os7 0.07547 -0.00440 -0.02767
Os8 -0.05771 0.00046 0.03407
Os9 -0.03927 -0.00074 -0.10921
Os10 0.07481 0.00417 0.00980

strain xy -2%
stress -0.2433 -0.4457 0.3224 -0.0050 0.1357 -3.9631
Pd1 -0.00158 -0.00046 0.00542
Pd2 0.04361 0.00234 0.04668
Pd3 -0.04181 -0.00034 0.00052
Pd4 0.00335 0.00034 -0.01486
Pd5 0.04472 -0.00227 0.01037
Pd6 -0.00427 0.00052 -0.01381
Os1 -0.06962 0.00325 -0.00419
Os2 0.08296 -0.00272 -0.00465
Os3 -0.05791 -0.00218 -0.04566
Os4 0.07484 0.00259 0.03221
Os5 -0.09070 0.00018 0.07394
Os6 0.06971 -0.00076 0.00704
Os7 -0.07547 -0.00440 -0.02767
Os8 0.05771 0.00046 0.03407
Os9 0.03927 -0.00074 -0.10921
Os10 -0.07481 0.00417 0.00979
```

### The squeezed cell

Its vectors, as rows in Å, are:

```
 -1.3601    2.3562   -0.0004
  1.3601    2.3562   -0.0004
  0.0000    1.5774  -35.0494
```

It returned this stress in GPa, positive in tension:

```
-3.8416   0.0000   0.0000
 0.0000  -3.8453   0.0059
 0.0000   0.0059  -3.8931
```

So its pressure is +3.8601 GPa from the relaxed cell's -0.0001, at a volume -1.20% from it. The largest force left on an atom is 5.1 meV/Å. Its displaced cells returned these forces in eV/Å, with the shifts in Å:

```
at rest
Pd1 0.00000 0.00013 0.00023
Pd2 0.00000 -0.00037 0.00213
Pd3 0.00000 0.00010 -0.00082
Pd4 0.00000 -0.00010 0.00027
Pd5 0.00000 -0.00003 -0.00016
Pd6 0.00000 -0.00003 -0.00241
Os1 0.00000 -0.00040 0.00156
Os2 0.00000 0.00044 -0.00081
Os3 0.00000 -0.00040 0.00208
Os4 0.00000 0.00020 -0.00310
Os5 0.00000 0.00013 -0.00119
Os6 0.00000 0.00026 -0.00113
Os7 0.00000 -0.00022 0.00324
Os8 0.00000 0.00060 -0.00264
Os9 0.00000 -0.00007 0.00505
Os10 0.00000 -0.00024 -0.00232

Pd1 moved by -0.00750 0.01299 0.00000
Pd1 0.01427 -0.02516 -0.00008
Pd2 -0.00024 0.00006 0.00215
Pd3 -0.00629 0.01162 -0.00037
Pd4 -0.00870 0.01491 0.00014
Pd5 0.00079 -0.00140 -0.00015
Pd6 0.00007 -0.00013 -0.00239
Os1 0.00002 -0.00043 0.00160
Os2 -0.00001 0.00054 -0.00068
Os3 -0.00003 -0.00040 0.00214
Os4 0.00006 0.00020 -0.00323
Os5 -0.00001 0.00014 -0.00123
Os6 -0.00003 0.00039 -0.00114
Os7 -0.00007 -0.00024 0.00333
Os8 0.00015 0.00033 -0.00269
Os9 0.00006 -0.00016 0.00513
Os10 -0.00003 -0.00027 -0.00253

Pd1 moved by 0.00750 -0.01299 0.00000
Pd1 -0.01428 0.02540 0.00068
Pd2 0.00023 -0.00081 0.00211
Pd3 0.00668 -0.01121 -0.00032
Pd4 0.00832 -0.01530 -0.00059
Pd5 -0.00077 0.00136 -0.00024
Pd6 -0.00006 0.00008 -0.00245
Os1 -0.00003 -0.00037 0.00152
Os2 0.00001 0.00034 -0.00094
Os3 0.00002 -0.00040 0.00203
Os4 -0.00005 0.00021 -0.00297
Os5 0.00002 0.00011 -0.00114
Os6 0.00003 0.00013 -0.00112
Os7 0.00006 -0.00021 0.00316
Os8 -0.00015 0.00086 -0.00258
Os9 -0.00006 0.00002 0.00498
Os10 0.00003 -0.00021 -0.00210

Pd1 moved by 0.00000 0.00067 -0.01498
Pd1 0.00000 -0.00072 0.17179
Pd2 0.00000 -0.00026 -0.00076
Pd3 0.00000 0.00053 -0.08080
Pd4 0.00000 0.00028 -0.08902
Pd5 0.00000 -0.00002 0.00002
Pd6 0.00000 -0.00006 -0.00169
Os1 0.00000 -0.00038 0.00146
Os2 0.00000 0.00045 -0.00100
Os3 0.00000 -0.00048 0.00228
Os4 0.00000 0.00023 -0.00301
Os5 0.00000 0.00016 -0.00207
Os6 0.00000 0.00032 -0.00151
Os7 0.00000 -0.00025 0.00396
Os8 0.00000 0.00057 -0.00283
Os9 0.00000 -0.00013 0.00638
Os10 0.00000 -0.00023 -0.00320

Pd1 moved by 0.00000 -0.00067 0.01498
Pd1 0.00000 0.00098 -0.17132
Pd2 0.00000 -0.00045 0.00505
Pd3 0.00000 -0.00040 0.08365
Pd4 0.00000 -0.00041 0.08506
Pd5 0.00000 -0.00004 -0.00026
Pd6 0.00000 0.00000 -0.00311
Os1 0.00000 -0.00042 0.00165
Os2 0.00000 0.00042 -0.00063
Os3 0.00000 -0.00032 0.00189
Os4 0.00000 0.00018 -0.00319
Os5 0.00000 0.00010 -0.00027
Os6 0.00000 0.00019 -0.00075
Os7 0.00000 -0.00019 0.00252
Os8 0.00000 0.00062 -0.00244
Os9 0.00000 -0.00002 0.00366
Os10 0.00000 -0.00024 -0.00150

Pd2 moved by -0.00750 0.01299 0.00000
Pd1 -0.00024 0.00056 0.00015
Pd2 0.01460 -0.02621 0.00184
Pd3 -0.00404 0.00720 -0.00104
Pd4 0.00020 -0.00043 0.00036
Pd5 -0.00016 0.00006 -0.00010
Pd6 0.00005 0.00001 -0.00240
Os1 0.00005 -0.00042 0.00162
Os2 0.00013 0.00029 -0.00083
Os3 -0.00015 -0.00021 0.00212
Os4 0.00015 0.00000 -0.00312
Os5 -0.00393 0.00709 -0.00117
Os6 0.00006 0.00025 -0.00122
Os7 -0.00017 -0.00009 0.00329
Os8 0.00014 0.00029 -0.00262
Os9 -0.00660 0.01177 0.00551
Os10 -0.00009 -0.00017 -0.00239

Pd2 moved by 0.00750 -0.01299 0.00000
Pd1 0.00022 -0.00031 0.00028
Pd2 -0.01533 0.02505 0.00175
Pd3 0.00435 -0.00684 -0.00116
Pd4 -0.00022 0.00022 0.00018
Pd5 0.00016 -0.00012 -0.00023
Pd6 -0.00005 -0.00006 -0.00244
Os1 -0.00006 -0.00039 0.00150
Os2 -0.00013 0.00059 -0.00078
Os3 0.00014 -0.00059 0.00204
Os4 -0.00015 0.00040 -0.00307
Os5 0.00395 -0.00682 -0.00127
Os6 -0.00004 0.00027 -0.00107
Os7 0.00017 -0.00036 0.00326
Os8 -0.00015 0.00090 -0.00270
Os9 0.00704 -0.01165 0.00596
Os10 0.00009 -0.00030 -0.00226

Pd2 moved by 0.00000 0.00067 -0.01498
Pd1 0.00000 0.00013 -0.00267
Pd2 0.00000 -0.00168 0.19154
Pd3 0.00000 0.00037 -0.07810
Pd4 0.00000 -0.00012 0.00100
Pd5 0.00000 0.00003 -0.00011
Pd6 0.00000 -0.00002 -0.00225
Os1 0.00000 -0.00038 0.00112
Os2 0.00000 0.00043 -0.00079
Os3 0.00000 -0.00046 0.00190
Os4 0.00000 0.00023 -0.00292
Os5 0.00000 0.00045 -0.02599
Os6 0.00000 0.00030 -0.00119
Os7 0.00000 -0.00022 0.00627
Os8 0.00000 0.00054 -0.00582
Os9 0.00000 0.00067 -0.07945
Os10 0.00000 -0.00027 -0.00253

Pd2 moved by 0.00000 -0.00067 0.01498
Pd1 0.00000 0.00013 0.00314
Pd2 0.00000 0.00102 -0.18952
Pd3 0.00000 -0.00013 0.07214
Pd4 0.00000 -0.00008 -0.00044
Pd5 0.00000 -0.00008 -0.00020
Pd6 0.00000 -0.00003 -0.00258
Os1 0.00000 -0.00042 0.00195
Os2 0.00000 0.00044 -0.00082
Os3 0.00000 -0.00033 0.00229
Os4 0.00000 0.00018 -0.00330
Os5 0.00000 -0.00020 0.02449
Os6 0.00000 0.00021 -0.00098
Os7 0.00000 -0.00023 0.00011
Os8 0.00000 0.00066 0.00055
Os9 0.00000 -0.00092 0.09531
Os10 0.00000 -0.00020 -0.00214

Pd3 moved by -0.00750 0.01299 0.00000
Pd1 -0.00669 0.01143 -0.00003
Pd2 -0.00439 0.00654 0.00248
Pd3 0.01050 -0.01700 -0.00077
Pd4 0.00084 -0.00169 0.00013
Pd5 0.00003 0.00011 -0.00021
Pd6 0.00000 -0.00009 -0.00241
Os1 -0.00002 -0.00057 0.00144
Os2 0.00001 0.00042 -0.00091
Os3 -0.00001 -0.00046 0.00210
Os4 -0.00008 0.00044 -0.00300
Os5 0.00008 -0.00021 -0.00114
Os6 0.00002 0.00027 -0.00107
Os7 0.00008 -0.00037 0.00323
Os8 -0.00011 0.00093 -0.00263
Os9 -0.00026 0.00042 0.00498
Os10 -0.00002 -0.00017 -0.00219

Pd3 moved by 0.00750 -0.01299 0.00000
Pd1 0.00629 -0.01140 -0.00022
Pd2 0.00400 -0.00750 0.00231
Pd3 -0.00972 0.01764 -0.00066
Pd4 -0.00083 0.00151 0.00036
Pd5 -0.00003 -0.00016 -0.00013
Pd6 0.00000 0.00004 -0.00243
Os1 0.00001 -0.00024 0.00168
Os2 -0.00001 0.00046 -0.00070
Os3 0.00000 -0.00034 0.00206
Os4 0.00008 -0.00003 -0.00321
Os5 -0.00010 0.00045 -0.00118
Os6 -0.00002 0.00025 -0.00119
Os7 -0.00009 -0.00009 0.00326
Os8 0.00011 0.00027 -0.00263
Os9 0.00026 -0.00056 0.00513
Os10 0.00002 -0.00030 -0.00246

Pd3 moved by 0.00000 0.00067 -0.01498
Pd1 0.00000 0.00077 -0.08424
Pd2 0.00000 -0.00010 -0.07077
Pd3 0.00000 -0.00073 0.16094
Pd4 0.00000 -0.00015 0.00050
Pd5 0.00000 -0.00002 0.00023
Pd6 0.00000 -0.00009 -0.00252
Os1 0.00000 -0.00041 0.00149
Os2 0.00000 0.00042 -0.00061
Os3 0.00000 -0.00036 0.00215
Os4 0.00000 0.00017 -0.00320
Os5 0.00000 0.00015 -0.00148
Os6 0.00000 0.00022 -0.00108
Os7 0.00000 -0.00020 0.00349
Os8 0.00000 0.00064 -0.00275
Os9 0.00000 -0.00012 0.00029
Os10 0.00000 -0.00019 -0.00245

Pd3 moved by 0.00000 -0.00067 0.01498
Pd1 0.00000 -0.00044 0.08020
Pd2 0.00000 -0.00067 0.07947
Pd3 0.00000 0.00090 -0.16271
Pd4 0.00000 -0.00005 0.00013
Pd5 0.00000 -0.00003 -0.00052
Pd6 0.00000 0.00004 -0.00233
Os1 0.00000 -0.00040 0.00160
Os2 0.00000 0.00045 -0.00100
Os3 0.00000 -0.00044 0.00203
Os4 0.00000 0.00024 -0.00301
Os5 0.00000 0.00011 -0.00084
Os6 0.00000 0.00029 -0.00115
Os7 0.00000 -0.00025 0.00297
Os8 0.00000 0.00056 -0.00253
Os9 0.00000 -0.00003 0.00991
Os10 0.00000 -0.00029 -0.00222

Pd4 moved by -0.00750 0.01299 0.00000
Pd1 -0.00832 0.01534 0.00109
Pd2 0.00020 -0.00070 0.00214
Pd3 0.00083 -0.00150 -0.00081
Pd4 0.01382 -0.02434 -0.00020
Pd5 -0.00607 0.01016 -0.00059
Pd6 -0.00027 0.00049 -0.00249
Os1 -0.00002 -0.00034 0.00160
Os2 -0.00002 0.00043 -0.00087
Os3 -0.00002 -0.00037 0.00198
Os4 0.00000 0.00014 -0.00302
Os5 0.00001 0.00004 -0.00114
Os6 0.00000 0.00019 -0.00118
Os7 0.00004 -0.00019 0.00315
Os8 -0.00006 0.00072 -0.00255
Os9 -0.00008 0.00012 0.00496
Os10 -0.00002 -0.00020 -0.00210

Pd4 moved by 0.00750 -0.01299 0.00000
Pd1 0.00871 -0.01487 0.00036
Pd2 -0.00022 -0.00005 0.00213
Pd3 -0.00084 0.00169 -0.00075
Pd4 -0.01381 0.02416 0.00057
Pd5 0.00571 -0.01042 -0.00062
Pd6 0.00029 -0.00054 -0.00234
Os1 0.00002 -0.00047 0.00151
Os2 0.00002 0.00044 -0.00074
Os3 0.00002 -0.00043 0.00219
Os4 0.00001 0.00026 -0.00319
Os5 -0.00002 0.00022 -0.00122
Os6 0.00000 0.00033 -0.00109
Os7 -0.00005 -0.00026 0.00333
Os8 0.00007 0.00048 -0.00273
Os9 0.00009 -0.00026 0.00513
Os10 0.00000 -0.00029 -0.00253

Pd4 moved by 0.00000 0.00067 -0.01498
Pd1 0.00000 0.00045 -0.08456
Pd2 0.00000 -0.00048 0.00283
Pd3 0.00000 0.00015 -0.00067
Pd4 0.00000 -0.00088 0.16939
Pd5 0.00000 0.00040 -0.08260
Pd6 0.00000 0.00004 -0.00527
Os1 0.00000 -0.00039 0.00150
Os2 0.00000 0.00042 -0.00126
Os3 0.00000 -0.00033 0.00182
Os4 0.00000 0.00020 -0.00265
Os5 0.00000 0.00011 -0.00083
Os6 0.00000 0.00021 -0.00120
Os7 0.00000 -0.00020 0.00306
Os8 0.00000 0.00054 -0.00242
Os9 0.00000 0.00002 0.00416
Os10 0.00000 -0.00027 -0.00130

Pd4 moved by 0.00000 -0.00067 0.01498
Pd1 0.00000 -0.00025 0.08952
Pd2 0.00000 -0.00024 0.00140
Pd3 0.00000 0.00005 -0.00105
Pd4 0.00000 0.00069 -0.16883
Pd5 0.00000 -0.00041 0.07785
Pd6 0.00000 -0.00010 0.00041
Os1 0.00000 -0.00041 0.00161
Os2 0.00000 0.00045 -0.00036
Os3 0.00000 -0.00047 0.00233
Os4 0.00000 0.00020 -0.00352
Os5 0.00000 0.00015 -0.00154
Os6 0.00000 0.00030 -0.00107
Os7 0.00000 -0.00025 0.00346
Os8 0.00000 0.00065 -0.00287
Os9 0.00000 -0.00017 0.00598
Os10 0.00000 -0.00020 -0.00331

Pd5 moved by -0.00750 0.01299 0.00000
Pd1 0.00078 -0.00126 0.00020
Pd2 -0.00016 -0.00028 0.00209
Pd3 0.00003 0.00024 -0.00080
Pd4 -0.00571 0.01030 0.00067
Pd5 0.01056 -0.01942 -0.00010
Pd6 -0.00497 0.00906 -0.00284
Os1 0.00001 -0.00046 0.00158
Os2 -0.00019 0.00081 -0.00078
Os3 -0.00008 -0.00021 0.00209
Os4 -0.00005 0.00030 -0.00312
Os5 0.00008 0.00017 -0.00113
Os6 -0.00004 0.00036 -0.00115
Os7 0.00003 -0.00037 0.00325
Os8 0.00002 0.00057 -0.00266
Os9 0.00002 -0.00019 0.00511
Os10 -0.00033 0.00038 -0.00243

Pd5 moved by 0.00750 -0.01299 0.00000
Pd1 -0.00079 0.00151 0.00034
Pd2 0.00016 -0.00046 0.00217
Pd3 -0.00002 -0.00004 -0.00081
Pd4 0.00607 -0.01028 0.00047
Pd5 -0.01133 0.01891 -0.00015
Pd6 0.00539 -0.00886 -0.00268
Os1 -0.00001 -0.00035 0.00155
Os2 0.00017 0.00006 -0.00080
Os3 0.00008 -0.00059 0.00210
Os4 0.00006 0.00011 -0.00312
Os5 -0.00008 0.00009 -0.00126
Os6 0.00004 0.00015 -0.00112
Os7 -0.00004 -0.00008 0.00324
Os8 -0.00001 0.00063 -0.00261
Os9 -0.00002 0.00005 0.00501
Os10 0.00034 -0.00085 -0.00234

Pd5 moved by 0.00000 0.00067 -0.01498
Pd1 0.00000 0.00001 0.00033
Pd2 0.00000 -0.00043 0.00219
Pd3 0.00000 0.00015 -0.00045
Pd4 0.00000 0.00037 -0.07773
Pd5 0.00000 -0.00103 0.16381
Pd6 0.00000 0.00060 -0.08374
Os1 0.00000 -0.00044 0.00142
Os2 0.00000 0.00051 -0.00143
Os3 0.00000 -0.00039 0.00138
Os4 0.00000 0.00019 -0.00234
Os5 0.00000 0.00012 -0.00124
Os6 0.00000 0.00025 -0.00148
Os7 0.00000 -0.00021 0.00350
Os8 0.00000 0.00062 -0.00266
Os9 0.00000 -0.00006 0.00500
Os10 0.00000 -0.00025 -0.00654

Pd5 moved by 0.00000 -0.00067 0.01498
Pd1 0.00000 0.00026 0.00007
Pd2 0.00000 -0.00030 0.00210
Pd3 0.00000 0.00004 -0.00121
Pd4 0.00000 -0.00063 0.08271
Pd5 0.00000 0.00096 -0.16371
Pd6 0.00000 -0.00058 0.07433
Os1 0.00000 -0.00036 0.00167
Os2 0.00000 0.00036 -0.00016
Os3 0.00000 -0.00041 0.00278
Os4 0.00000 0.00022 -0.00384
Os5 0.00000 0.00014 -0.00111
Os6 0.00000 0.00027 -0.00077
Os7 0.00000 -0.00024 0.00301
Os8 0.00000 0.00057 -0.00263
Os9 0.00000 -0.00009 0.00510
Os10 0.00000 -0.00023 0.00168

Pd6 moved by -0.00750 0.01299 0.00000
Pd1 0.00007 0.00003 0.00025
Pd2 0.00005 -0.00033 0.00212
Pd3 0.00000 0.00004 -0.00076
Pd4 -0.00028 0.00042 0.00021
Pd5 -0.00538 0.00881 0.00015
Pd6 0.01998 -0.03465 -0.00191
Os1 -0.00035 0.00010 0.00154
Os2 0.00112 -0.00128 -0.00072
Os3 0.00086 -0.00193 0.00215
Os4 0.00004 0.00016 -0.00319
Os5 -0.00012 0.00019 -0.00125
Os6 0.00003 0.00022 -0.00102
Os7 -0.00018 0.00018 0.00319
Os8 0.00008 0.00046 -0.00264
Os9 0.00010 -0.00023 0.00512
Os10 -0.01604 0.02780 -0.00324

Pd6 moved by 0.00750 -0.01299 0.00000
Pd1 -0.00006 0.00024 0.00021
Pd2 -0.00005 -0.00041 0.00212
Pd3 0.00000 0.00016 -0.00086
Pd4 0.00028 -0.00061 0.00028
Pd5 0.00498 -0.00911 0.00039
Pd6 -0.02019 0.03449 -0.00196
Os1 0.00033 -0.00092 0.00167
Os2 -0.00091 0.00227 -0.00077
Os3 -0.00088 0.00112 0.00217
Os4 -0.00003 0.00025 -0.00320
Os5 0.00011 0.00006 -0.00112
Os6 -0.00003 0.00030 -0.00122
Os7 0.00016 -0.00063 0.00325
Os8 -0.00008 0.00074 -0.00261
Os9 -0.00009 0.00008 0.00499
Os10 0.01643 -0.02805 -0.00333

Pd6 moved by 0.00000 0.00067 -0.01498
Pd1 0.00000 0.00009 0.00095
Pd2 0.00000 -0.00039 0.00230
Pd3 0.00000 0.00009 -0.00091
Pd4 0.00000 0.00001 -0.00257
Pd5 0.00000 0.00048 -0.07698
Pd6 0.00000 -0.00185 0.19390
Os1 0.00000 -0.00045 0.00318
Os2 0.00000 0.00023 -0.01457
Os3 0.00000 -0.00040 -0.00599
Os4 0.00000 0.00030 -0.00028
Os5 0.00000 0.00012 -0.00066
Os6 0.00000 0.00021 -0.00193
Os7 0.00000 -0.00022 0.00289
Os8 0.00000 0.00065 -0.00267
Os9 0.00000 -0.00004 0.00465
Os10 0.00000 0.00119 -0.10129

Pd6 moved by 0.00000 -0.00067 0.01498
Pd1 0.00000 0.00017 -0.00047
Pd2 0.00000 -0.00035 0.00197
Pd3 0.00000 0.00011 -0.00072
Pd4 0.00000 -0.00021 0.00310
Pd5 0.00000 -0.00060 0.08110
Pd6 0.00000 0.00173 -0.19654
Os1 0.00000 -0.00034 -0.00011
Os2 0.00000 0.00062 0.01267
Os3 0.00000 -0.00040 0.01001
Os4 0.00000 0.00010 -0.00583
Os5 0.00000 0.00014 -0.00167
Os6 0.00000 0.00031 -0.00031
Os7 0.00000 -0.00022 0.00361
Os8 0.00000 0.00054 -0.00264
Os9 0.00000 -0.00011 0.00545
Os10 0.00000 -0.00151 0.09038

Os1 moved by -0.00750 0.01299 0.00000
Pd1 0.00003 0.00010 0.00022
Pd2 0.00005 -0.00038 0.00211
Pd3 -0.00001 -0.00007 -0.00082
Pd4 -0.00002 -0.00003 0.00027
Pd5 0.00001 -0.00008 -0.00013
Pd6 -0.00034 0.00049 -0.00238
Os1 0.07816 -0.13643 0.00168
Os2 0.00129 -0.00155 -0.00094
Os3 0.00085 -0.00220 0.00198
Os4 -0.03902 0.06838 -0.00119
Os5 0.00022 -0.00017 -0.00146
Os6 -0.04067 0.07126 -0.00358
Os7 0.00068 -0.00179 0.00370
Os8 0.00017 0.00040 -0.00242
Os9 -0.00032 0.00046 0.00514
Os10 -0.00109 0.00164 -0.00218

Os1 moved by 0.00750 -0.01299 0.00000
Pd1 -0.00003 0.00016 0.00026
Pd2 -0.00006 -0.00035 0.00214
Pd3 0.00002 0.00026 -0.00081
Pd4 0.00002 -0.00016 0.00027
Pd5 -0.00001 0.00002 -0.00020
Pd6 0.00034 -0.00053 -0.00252
Os1 -0.07802 0.13565 0.00172
Os2 -0.00131 0.00242 -0.00064
Os3 -0.00113 0.00125 0.00192
Os4 0.03921 -0.06784 -0.00156
Os5 -0.00024 0.00042 -0.00132
Os6 0.04106 -0.07051 -0.00281
Os7 -0.00108 0.00112 0.00333
Os8 -0.00017 0.00081 -0.00268
Os9 0.00033 -0.00060 0.00521
Os10 0.00108 -0.00212 -0.00230

Os1 moved by 0.00000 0.00067 -0.01498
Pd1 0.00000 0.00008 0.00015
Pd2 0.00000 -0.00043 0.00171
Pd3 0.00000 0.00022 -0.00087
Pd4 0.00000 -0.00015 0.00021
Pd5 0.00000 -0.00005 -0.00029
Pd6 0.00000 0.00008 -0.00076
Os1 0.00000 -0.00741 0.31320
Os2 0.00000 0.00040 -0.02331
Os3 0.00000 -0.00073 -0.01206
Os4 0.00000 0.00331 -0.12281
Os5 0.00000 -0.00014 0.00678
Os6 0.00000 0.00464 -0.13652
Os7 0.00000 -0.00021 -0.01097
Os8 0.00000 0.00029 -0.02569
Os9 0.00000 0.00014 0.00623
Os10 0.00000 -0.00004 0.00500

Os1 moved by 0.00000 -0.00067 0.01498
Pd1 0.00000 0.00018 0.00034
Pd2 0.00000 -0.00030 0.00256
Pd3 0.00000 -0.00004 -0.00078
Pd4 0.00000 -0.00005 0.00032
Pd5 0.00000 -0.00001 -0.00005
Pd6 0.00000 -0.00012 -0.00406
Os1 0.00000 0.00657 -0.30964
Os2 0.00000 0.00049 0.02185
Os3 0.00000 -0.00009 0.01632
Os4 0.00000 -0.00317 0.12832
Os5 0.00000 0.00038 -0.00921
Os6 0.00000 -0.00379 0.12175
Os7 0.00000 -0.00029 0.01774
Os8 0.00000 0.00095 0.02038
Os9 0.00000 -0.00028 0.00388
Os10 0.00000 -0.00044 -0.00974

Os2 moved by -0.00750 0.01299 0.00000
Pd1 -0.00001 0.00023 0.00024
Pd2 0.00013 -0.00052 0.00213
Pd3 0.00001 0.00007 -0.00081
Pd4 -0.00002 -0.00010 0.00027
Pd5 -0.00017 0.00035 -0.00020
Pd6 0.00108 -0.00176 -0.00245
Os1 0.00129 -0.00238 0.00167
Os2 0.08456 -0.14610 -0.00049
Os3 -0.04045 0.06917 -0.00016
Os4 -0.00028 0.00098 -0.00265
Os5 -0.00017 0.00051 -0.00132
Os6 0.00020 -0.00006 -0.00145
Os7 0.00055 -0.00120 0.00338
Os8 -0.00053 0.00143 -0.00255
Os9 -0.00011 0.00002 0.00516
Os10 -0.04608 0.07935 -0.00077

Os2 moved by 0.00750 -0.01299 0.00000
Pd1 0.00001 0.00003 0.00026
Pd2 -0.00013 -0.00022 0.00213
Pd3 -0.00001 0.00012 -0.00084
Pd4 0.00002 -0.00009 0.00024
Pd5 0.00019 -0.00040 -0.00010
Pd6 -0.00095 0.00180 -0.00261
Os1 -0.00131 0.00157 0.00177
Os2 -0.08456 0.14696 -0.00082
Os3 0.04003 -0.07020 -0.00052
Os4 0.00065 -0.00035 -0.00253
Os5 0.00013 -0.00026 -0.00130
Os6 -0.00018 0.00058 -0.00161
Os7 -0.00055 0.00074 0.00352
Os8 0.00052 -0.00022 -0.00262
Os9 0.00013 -0.00016 0.00511
Os10 0.04598 -0.07988 -0.00007

Os2 moved by 0.00000 0.00067 -0.01498
Pd1 0.00000 -0.00001 0.00008
Pd2 0.00000 -0.00035 0.00219
Pd3 0.00000 0.00022 -0.00065
Pd4 0.00000 -0.00003 -0.00020
Pd5 0.00000 -0.00002 -0.00080
Pd6 0.00000 -0.00013 -0.01601
Os1 0.00000 -0.00032 -0.02117
Os2 0.00000 -0.00731 0.35533
Os3 0.00000 0.00313 -0.13294
Os4 0.00000 0.00015 -0.01789
Os5 0.00000 0.00004 -0.00133
Os6 0.00000 0.00040 0.00579
Os7 0.00000 -0.00033 0.00710
Os8 0.00000 0.00057 -0.00579
Os9 0.00000 0.00007 0.00595
Os10 0.00000 0.00391 -0.17966

Os2 moved by 0.00000 -0.00067 0.01498
Pd1 0.00000 0.00028 0.00047
Pd2 0.00000 -0.00039 0.00215
Pd3 0.00000 -0.00003 -0.00105
Pd4 0.00000 -0.00017 0.00069
Pd5 0.00000 -0.00003 0.00047
Pd6 0.00000 0.00012 0.01123
Os1 0.00000 -0.00045 0.02399
Os2 0.00000 0.00816 -0.35903
Os3 0.00000 -0.00364 0.12451
Os4 0.00000 0.00021 0.01265
Os5 0.00000 0.00023 -0.00089
Os6 0.00000 0.00011 -0.00827
Os7 0.00000 -0.00011 -0.00044
Os8 0.00000 0.00062 0.00045
Os9 0.00000 -0.00023 0.00400
Os10 0.00000 -0.00467 0.18907

Os3 moved by -0.00750 0.01299 0.00000
Pd1 -0.00002 0.00013 0.00031
Pd2 -0.00014 -0.00017 0.00220
Pd3 0.00000 0.00004 -0.00086
Pd4 -0.00002 -0.00007 0.00021
Pd5 -0.00009 0.00016 -0.00016
Pd6 0.00086 -0.00156 -0.00247
Os1 0.00087 -0.00218 0.00192
Os2 -0.04004 0.07024 0.00129
Os3 0.07464 -0.12959 0.00184
Os4 -0.03582 0.06254 -0.00502
Os5 -0.00039 0.00071 -0.00104
Os6 0.00035 -0.00029 -0.00112
Os7 -0.00110 0.00154 0.00312
Os8 0.00039 -0.00005 -0.00263
Os9 0.00041 -0.00071 0.00489
Os10 0.00011 -0.00074 -0.00249

Os3 moved by 0.00750 -0.01299 0.00000
Pd1 0.00003 0.00013 0.00017
Pd2 0.00014 -0.00056 0.00206
Pd3 0.00001 0.00015 -0.00079
Pd4 0.00002 -0.00013 0.00034
Pd5 0.00007 -0.00022 -0.00016
Pd6 -0.00088 0.00150 -0.00233
Os1 -0.00111 0.00126 0.00153
Os2 0.04044 -0.06914 0.00093
Os3 -0.07458 0.12877 0.00186
Os4 0.03607 -0.06197 -0.00435
Os5 0.00040 -0.00044 -0.00136
Os6 -0.00038 0.00080 -0.00136
Os7 0.00110 -0.00201 0.00331
Os8 -0.00041 0.00124 -0.00252
Os9 -0.00041 0.00055 0.00521
Os10 -0.00049 0.00006 -0.00255

Os3 moved by 0.00000 0.00067 -0.01498
Pd1 0.00000 0.00007 0.00043
Pd2 0.00000 -0.00040 0.00194
Pd3 0.00000 0.00007 -0.00076
Pd4 0.00000 0.00002 0.00001
Pd5 0.00000 -0.00001 -0.00088
Pd6 0.00000 -0.00009 -0.01038
Os1 0.00000 -0.00054 -0.01261
Os2 0.00000 0.00366 -0.12329
Os3 0.00000 -0.00703 0.29590
Os4 0.00000 0.00404 -0.12249
Os5 0.00000 0.00013 -0.00425
Os6 0.00000 0.00002 -0.02385
Os7 0.00000 -0.00029 0.01096
Os8 0.00000 0.00066 0.00086
Os9 0.00000 -0.00003 0.00628
Os10 0.00000 -0.00028 -0.01790

Os3 moved by 0.00000 -0.00067 0.01498
Pd1 0.00000 0.00020 0.00004
Pd2 0.00000 -0.00033 0.00234
Pd3 0.00000 0.00012 -0.00086
Pd4 0.00000 -0.00022 0.00052
Pd5 0.00000 -0.00004 0.00052
Pd6 0.00000 0.00005 0.00561
Os1 0.00000 -0.00028 0.01575
Os2 0.00000 -0.00312 0.13420
Os3 0.00000 0.00626 -0.29370
Os4 0.00000 -0.00335 0.10595
Os5 0.00000 0.00013 0.00174
Os6 0.00000 0.00049 0.02118
Os7 0.00000 -0.00015 -0.00437
Os8 0.00000 0.00053 -0.00599
Os9 0.00000 -0.00012 0.00387
Os10 0.00000 -0.00017 0.01319

Os4 moved by -0.00750 0.01299 0.00000
Pd1 0.00006 0.00012 0.00022
Pd2 0.00015 -0.00056 0.00207
Pd3 -0.00008 0.00033 -0.00077
Pd4 -0.00001 -0.00015 0.00027
Pd5 -0.00006 0.00006 -0.00015
Pd6 0.00003 -0.00006 -0.00241
Os1 -0.03915 0.06768 0.00014
Os2 -0.00031 0.00120 -0.00075
Os3 -0.03600 0.06181 0.00336
Os4 0.07300 -0.12747 -0.00288
Os5 0.00084 -0.00132 -0.00125
Os6 0.00059 -0.00027 -0.00139
Os7 0.00240 -0.00389 0.00321
Os8 -0.00126 0.00262 -0.00250
Os9 -0.00118 0.00180 0.00518
Os10 0.00098 -0.00189 -0.00234

Os4 moved by 0.00750 -0.01299 0.00000
Pd1 -0.00005 0.00013 0.00026
Pd2 -0.00014 -0.00016 0.00213
Pd3 0.00008 -0.00014 -0.00086
Pd4 0.00000 -0.00004 0.00027
Pd5 0.00005 -0.00013 -0.00018
Pd6 -0.00003 0.00002 -0.00223
Os1 0.03908 -0.06854 -0.00034
Os2 0.00063 -0.00014 -0.00086
Os3 0.03588 -0.06270 0.00420
Os4 -0.07346 0.12765 -0.00319
Os5 -0.00082 0.00158 -0.00125
Os6 -0.00025 0.00097 -0.00125
Os7 -0.00240 0.00344 0.00370
Os8 0.00125 -0.00140 -0.00292
Os9 0.00116 -0.00195 0.00514
Os10 -0.00098 0.00141 -0.00263

Os4 moved by 0.00000 0.00067 -0.01498
Pd1 0.00000 0.00028 0.00034
Pd2 0.00000 -0.00035 0.00233
Pd3 0.00000 -0.00002 -0.00091
Pd4 0.00000 -0.00020 0.00069
Pd5 0.00000 -0.00002 0.00058
Pd6 0.00000 -0.00003 0.00038
Os1 0.00000 0.00304 -0.12996
Os2 0.00000 0.00055 -0.01623
Os3 0.00000 0.00305 -0.10680
Os4 0.00000 -0.00655 0.29943
Os5 0.00000 0.00024 0.00200
Os6 0.00000 -0.00002 -0.01570
Os7 0.00000 -0.00024 -0.02098
Os8 0.00000 0.00083 0.00535
Os9 0.00000 -0.00017 0.00151
Os10 0.00000 -0.00040 -0.02201

Os4 moved by 0.00000 -0.00067 0.01498
Pd1 0.00000 -0.00001 0.00014
Pd2 0.00000 -0.00039 0.00195
Pd3 0.00000 0.00020 -0.00071
Pd4 0.00000 0.00000 -0.00017
Pd5 0.00000 -0.00004 -0.00092
Pd6 0.00000 -0.00001 -0.00515
Os1 0.00000 -0.00356 0.12114
Os2 0.00000 0.00035 0.01427
Os3 0.00000 -0.00415 0.12165
Os4 0.00000 0.00695 -0.30426
Os5 0.00000 0.00000 -0.00429
Os6 0.00000 0.00055 0.01339
Os7 0.00000 -0.00024 0.02743
Os8 0.00000 0.00038 -0.01061
Os9 0.00000 0.00004 0.00855
Os10 0.00000 -0.00007 0.01760

Os5 moved by -0.00750 0.01299 0.00000
Pd1 -0.00002 0.00014 0.00023
Pd2 -0.00393 0.00660 0.00231
Pd3 0.00010 -0.00023 -0.00087
Pd4 0.00002 -0.00018 0.00028
Pd5 0.00008 0.00002 -0.00014
Pd6 -0.00012 0.00004 -0.00238
Os1 0.00022 -0.00070 0.00213
Os2 -0.00013 0.00082 -0.00060
Os3 -0.00039 0.00017 0.00211
Os4 0.00083 -0.00125 -0.00352
Os5 0.08525 -0.14795 -0.00122
Os6 0.00133 -0.00188 -0.00131
Os7 -0.00106 0.00117 0.00250
Os8 -0.04177 0.07353 0.00003
Os9 -0.04022 0.06960 0.00291
Os10 -0.00019 0.00010 -0.00248

Os5 moved by 0.00750 -0.01299 0.00000
Pd1 0.00001 0.00011 0.00028
Pd2 0.00394 -0.00731 0.00226
Pd3 -0.00009 0.00043 -0.00080
Pd4 -0.00002 0.00000 0.00025
Pd5 -0.00008 -0.00007 -0.00017
Pd6 0.00011 -0.00009 -0.00240
Os1 -0.00025 -0.00011 0.00171
Os2 0.00016 0.00006 -0.00080
Os3 0.00040 -0.00096 0.00206
Os4 -0.00083 0.00165 -0.00318
Os5 -0.08538 0.14814 -0.00154
Os6 -0.00134 0.00239 -0.00109
Os7 0.00076 -0.00180 0.00273
Os8 0.04214 -0.07212 -0.00028
Os9 0.04027 -0.06973 0.00334
Os10 0.00018 -0.00058 -0.00236

Os5 moved by 0.00000 0.00067 -0.01498
Pd1 0.00000 0.00018 -0.00062
Pd2 0.00000 -0.00006 -0.02313
Pd3 0.00000 0.00005 -0.00114
Pd4 0.00000 -0.00015 0.00060
Pd5 0.00000 -0.00010 -0.00022
Pd6 0.00000 0.00006 -0.00190
Os1 0.00000 -0.00031 0.00968
Os2 0.00000 0.00046 -0.00103
Os3 0.00000 -0.00056 -0.00090
Os4 0.00000 0.00012 -0.00006
Os5 0.00000 -0.00766 0.36211
Os6 0.00000 0.00046 -0.02368
Os7 0.00000 -0.00022 -0.01202
Os8 0.00000 0.00396 -0.12698
Os9 0.00000 0.00390 -0.17886
Os10 0.00000 -0.00012 -0.00184

Os5 moved by 0.00000 -0.00067 0.01498
Pd1 0.00000 0.00008 0.00117
Pd2 0.00000 -0.00066 0.02734
Pd3 0.00000 0.00013 -0.00050
Pd4 0.00000 -0.00005 -0.00009
Pd5 0.00000 0.00004 -0.00009
Pd6 0.00000 -0.00010 -0.00292
Os1 0.00000 -0.00046 -0.00634
Os2 0.00000 0.00039 -0.00061
Os3 0.00000 -0.00025 0.00511
Os4 0.00000 0.00027 -0.00633
Os5 0.00000 0.00795 -0.36149
Os6 0.00000 0.00004 0.02165
Os7 0.00000 -0.00021 0.01760
Os8 0.00000 -0.00306 0.13426
Os9 0.00000 -0.00379 0.17405
Os10 0.00000 -0.00033 -0.00281

Os6 moved by -0.00750 0.01299 0.00000
Pd1 -0.00003 0.00026 0.00019
Pd2 0.00005 -0.00037 0.00212
Pd3 0.00002 0.00010 -0.00079
Pd4 0.00000 -0.00016 0.00031
Pd5 -0.00004 0.00007 -0.00014
Pd6 0.00003 -0.00006 -0.00235
Os1 -0.04107 0.07035 0.00315
Os2 0.00021 0.00013 -0.00076
Os3 0.00038 -0.00094 0.00223
Os4 0.00062 -0.00031 -0.00322
Os5 0.00134 -0.00201 -0.00149
Os6 0.07864 -0.13651 -0.00118
Os7 -0.03977 0.06841 0.00181
Os8 0.00118 -0.00108 -0.00241
Os9 -0.00142 0.00227 0.00510
Os10 -0.00013 -0.00015 -0.00256

Os6 moved by 0.00750 -0.01299 0.00000
Pd1 0.00003 -0.00001 0.00029
Pd2 -0.00005 -0.00035 0.00220
Pd3 -0.00002 0.00009 -0.00086
Pd4 0.00000 -0.00003 0.00024
Pd5 0.00003 -0.00014 -0.00017
Pd6 -0.00003 0.00002 -0.00243
Os1 0.04066 -0.07141 0.00411
Os2 -0.00017 0.00077 -0.00048
Os3 -0.00036 0.00013 0.00187
Os4 -0.00023 0.00094 -0.00366
Os5 -0.00134 0.00227 -0.00093
Os6 -0.07874 0.13703 -0.00136
Os7 0.03953 -0.06901 0.00118
Os8 -0.00085 0.00245 -0.00251
Os9 0.00143 -0.00242 0.00486
Os10 0.00011 -0.00034 -0.00236

Os6 moved by 0.00000 0.00067 -0.01498
Pd1 0.00000 0.00015 -0.00014
Pd2 0.00000 -0.00028 0.00205
Pd3 0.00000 0.00003 -0.00079
Pd4 0.00000 -0.00005 0.00021
Pd5 0.00000 -0.00001 -0.00053
Pd6 0.00000 -0.00014 -0.00319
Os1 0.00000 0.00354 -0.12134
Os2 0.00000 0.00033 0.00624
Os3 0.00000 -0.00059 -0.02037
Os4 0.00000 0.00027 -0.01779
Os5 0.00000 0.00014 -0.02396
Os6 0.00000 -0.00687 0.31195
Os7 0.00000 0.00319 -0.13019
Os8 0.00000 0.00040 -0.01679
Os9 0.00000 0.00010 0.01435
Os10 0.00000 -0.00022 0.00026

Os6 moved by 0.00000 -0.00067 0.01498
Pd1 0.00000 0.00011 0.00063
Pd2 0.00000 -0.00045 0.00226
Pd3 0.00000 0.00016 -0.00086
Pd4 0.00000 -0.00015 0.00034
Pd5 0.00000 -0.00005 0.00018
Pd6 0.00000 0.00010 -0.00156
Os1 0.00000 -0.00467 0.13694
Os2 0.00000 0.00055 -0.00780
Os3 0.00000 -0.00025 0.02465
Os4 0.00000 0.00018 0.01127
Os5 0.00000 0.00012 0.02141
Os6 0.00000 0.00742 -0.31458
Os7 0.00000 -0.00339 0.12484
Os8 0.00000 0.00082 0.01150
Os9 0.00000 -0.00025 -0.00422
Os10 0.00000 -0.00027 -0.00499

Os7 moved by -0.00750 0.01299 0.00000
Pd1 -0.00006 0.00011 0.00026
Pd2 -0.00017 -0.00023 0.00208
Pd3 0.00008 -0.00005 -0.00085
Pd4 0.00004 -0.00006 0.00026
Pd5 0.00004 -0.00018 -0.00018
Pd6 -0.00016 0.00038 -0.00233
Os1 0.00069 -0.00195 0.00166
Os2 0.00054 -0.00053 -0.00070
Os3 -0.00109 0.00137 0.00235
Os4 0.00240 -0.00345 -0.00355
Os5 -0.00107 0.00154 -0.00113
Os6 -0.03961 0.06899 0.00073
Os7 0.07263 -0.12604 0.00328
Os8 -0.03473 0.06105 -0.00468
Os9 0.00131 -0.00222 0.00528
Os10 -0.00084 0.00126 -0.00248

Os7 moved by 0.00750 -0.01299 0.00000
Pd1 0.00007 0.00015 0.00021
Pd2 0.00017 -0.00050 0.00209
Pd3 -0.00009 0.00023 -0.00079
Pd4 -0.00005 -0.00013 0.00030
Pd5 -0.00004 0.00012 -0.00015
Pd6 0.00018 -0.00042 -0.00238
Os1 -0.00106 0.00095 0.00186
Os2 -0.00056 0.00141 -0.00080
Os3 0.00110 -0.00218 0.00207
Os4 -0.00239 0.00387 -0.00321
Os5 0.00076 -0.00145 -0.00127
Os6 0.03969 -0.06843 0.00029
Os7 -0.07215 0.12579 0.00301
Os8 0.03485 -0.05973 -0.00380
Os9 -0.00133 0.00206 0.00503
Os10 0.00085 -0.00174 -0.00247

Os7 moved by 0.00000 0.00067 -0.01498
Pd1 0.00000 0.00004 0.00097
Pd2 0.00000 -0.00037 0.00523
Pd3 0.00000 0.00010 -0.00056
Pd4 0.00000 0.00000 0.00008
Pd5 0.00000 -0.00004 0.00008
Pd6 0.00000 0.00003 -0.00278
Os1 0.00000 -0.00069 -0.01278
Os2 0.00000 0.00047 0.00295
Os3 0.00000 -0.00021 0.00978
Os4 0.00000 0.00030 -0.02733
Os5 0.00000 0.00033 -0.01573
Os6 0.00000 0.00331 -0.12262
Os7 0.00000 -0.00687 0.30288
Os8 0.00000 0.00430 -0.11996
Os9 0.00000 -0.00046 -0.01460
Os10 0.00000 -0.00024 -0.00561

Os7 moved by 0.00000 -0.00067 0.01498
Pd1 0.00000 0.00023 -0.00047
Pd2 0.00000 -0.00036 -0.00092
Pd3 0.00000 0.00008 -0.00108
Pd4 0.00000 -0.00020 0.00047
Pd5 0.00000 -0.00001 -0.00041
Pd6 0.00000 -0.00008 -0.00207
Os1 0.00000 -0.00011 0.01596
Os2 0.00000 0.00041 -0.00460
Os3 0.00000 -0.00061 -0.00556
Os4 0.00000 0.00012 0.02108
Os5 0.00000 -0.00008 0.01385
Os6 0.00000 -0.00306 0.13240
Os7 0.00000 0.00642 -0.29797
Os8 0.00000 -0.00282 0.10418
Os9 0.00000 0.00030 0.02417
Os10 0.00000 -0.00023 0.00098

Os8 moved by -0.00750 0.01299 0.00000
Pd1 0.00015 -0.00013 0.00024
Pd2 0.00014 -0.00067 0.00216
Pd3 -0.00011 0.00042 -0.00085
Pd4 -0.00007 0.00002 0.00033
Pd5 0.00002 -0.00006 -0.00019
Pd6 0.00008 -0.00016 -0.00247
Os1 0.00018 -0.00062 0.00194
Os2 -0.00053 0.00127 -0.00073
Os3 0.00041 -0.00104 0.00196
Os4 -0.00126 0.00223 -0.00322
Os5 -0.04211 0.07288 -0.00288
Os6 0.00114 -0.00144 -0.00119
Os7 -0.03491 0.06007 0.00441
Os8 0.07475 -0.12920 -0.00226
Os9 0.00177 -0.00262 0.00511
Os10 0.00034 -0.00094 -0.00236

Os8 moved by 0.00750 -0.01299 0.00000
Pd1 -0.00015 0.00040 0.00022
Pd2 -0.00015 -0.00006 0.00209
Pd3 0.00011 -0.00024 -0.00082
Pd4 0.00007 -0.00022 0.00022
Pd5 -0.00002 0.00001 -0.00014
Pd6 -0.00008 0.00012 -0.00237
Os1 -0.00017 -0.00019 0.00140
Os2 0.00053 -0.00039 -0.00084
Os3 -0.00039 0.00026 0.00213
Os4 0.00125 -0.00181 -0.00301
Os5 0.04181 -0.07278 -0.00331
Os6 -0.00089 0.00209 -0.00139
Os7 0.03467 -0.06070 0.00517
Os8 -0.07486 0.13039 -0.00233
Os9 -0.00140 0.00267 0.00527
Os10 -0.00035 0.00046 -0.00230

Os8 moved by 0.00000 0.00067 -0.01498
Pd1 0.00000 0.00018 0.00005
Pd2 0.00000 -0.00042 -0.00103
Pd3 0.00000 0.00011 -0.00093
Pd4 0.00000 -0.00020 0.00048
Pd5 0.00000 0.00000 -0.00017
Pd6 0.00000 -0.00001 -0.00242
Os1 0.00000 -0.00057 -0.02125
Os2 0.00000 0.00044 -0.00387
Os3 0.00000 -0.00037 0.00545
Os4 0.00000 0.00006 0.00478
Os5 0.00000 0.00388 -0.13815
Os6 0.00000 0.00011 -0.01531
Os7 0.00000 0.00326 -0.10375
Os8 0.00000 -0.00615 0.29402
Os9 0.00000 -0.00011 -0.01651
Os10 0.00000 -0.00022 -0.00140

Os8 moved by 0.00000 -0.00067 0.01498
Pd1 0.00000 0.00009 0.00044
Pd2 0.00000 -0.00030 0.00534
Pd3 0.00000 0.00007 -0.00071
Pd4 0.00000 0.00000 0.00003
Pd5 0.00000 -0.00005 -0.00015
Pd6 0.00000 -0.00003 -0.00239
Os1 0.00000 -0.00023 0.02481
Os2 0.00000 0.00043 0.00236
Os3 0.00000 -0.00043 -0.00139
Os4 0.00000 0.00033 -0.01115
Os5 0.00000 -0.00328 0.12310
Os6 0.00000 0.00041 0.01297
Os7 0.00000 -0.00399 0.12039
Os8 0.00000 0.00730 -0.29685
Os9 0.00000 -0.00008 0.02650
Os10 0.00000 -0.00025 -0.00330

Os9 moved by -0.00750 0.01299 0.00000
Pd1 0.00006 0.00004 0.00028
Pd2 -0.00702 0.01124 0.00156
Pd3 -0.00026 0.00058 -0.00072
Pd4 -0.00009 0.00010 0.00020
Pd5 0.00002 -0.00015 -0.00018
Pd6 0.00010 -0.00018 -0.00244
Os1 -0.00033 0.00012 0.00160
Os2 -0.00012 0.00054 -0.00086
Os3 0.00041 -0.00104 0.00201
Os4 -0.00118 0.00208 -0.00305
Os5 -0.03991 0.07001 -0.00020
Os6 -0.00141 0.00261 -0.00121
Os7 0.00132 -0.00238 0.00312
Os8 0.00175 -0.00194 -0.00216
Os9 0.04622 -0.08071 0.00430
Os10 0.00044 -0.00091 -0.00225

Os9 moved by 0.00750 -0.01299 0.00000
Pd1 -0.00006 0.00021 0.00019
Pd2 0.00663 -0.01220 0.00192
Pd3 0.00026 -0.00039 -0.00084
Pd4 0.00009 -0.00029 0.00035
Pd5 -0.00002 0.00009 -0.00014
Pd6 -0.00009 0.00013 -0.00237
Os1 0.00032 -0.00093 0.00191
Os2 0.00013 0.00035 -0.00061
Os3 -0.00041 0.00023 0.00214
Os4 0.00116 -0.00167 -0.00340
Os5 0.04060 -0.06935 0.00026
Os6 0.00144 -0.00208 -0.00112
Os7 -0.00132 0.00191 0.00266
Os8 -0.00141 0.00335 -0.00194
Os9 -0.04685 0.08021 0.00353
Os10 -0.00045 0.00043 -0.00255

Os9 moved by 0.00000 0.00067 -0.01498
Pd1 0.00000 0.00004 0.00163
Pd2 0.00000 0.00055 -0.08765
Pd3 0.00000 0.00020 -0.00567
Pd4 0.00000 0.00001 -0.00064
Pd5 0.00000 -0.00009 -0.00020
Pd6 0.00000 -0.00011 -0.00284
Os1 0.00000 -0.00033 0.00275
Os2 0.00000 0.00041 0.00015
Os3 0.00000 -0.00024 0.00331
Os4 0.00000 0.00027 -0.00669
Os5 0.00000 0.00380 -0.16988
Os6 0.00000 0.00024 0.00831
Os7 0.00000 -0.00047 -0.01653
Os8 0.00000 0.00055 -0.02392
Os9 0.00000 -0.00455 0.30082
Os10 0.00000 -0.00028 -0.00296

Os9 moved by 0.00000 -0.00067 0.01498
Pd1 0.00000 0.00022 -0.00107
Pd2 0.00000 -0.00115 0.08706
Pd3 0.00000 -0.00002 0.00394
Pd4 0.00000 -0.00021 0.00117
Pd5 0.00000 0.00004 -0.00010
Pd6 0.00000 0.00006 -0.00203
Os1 0.00000 -0.00047 0.00041
Os2 0.00000 0.00045 -0.00177
Os3 0.00000 -0.00054 0.00089
Os4 0.00000 0.00013 0.00034
Os5 0.00000 -0.00386 0.18299
Os6 0.00000 0.00026 -0.01024
Os7 0.00000 0.00003 0.02225
Os8 0.00000 0.00065 0.01909
Os9 0.00000 0.00459 -0.30129
Os10 0.00000 -0.00018 -0.00164

Os10 moved by -0.00750 0.01299 0.00000
Pd1 -0.00003 0.00010 0.00023
Pd2 -0.00009 -0.00030 0.00214
Pd3 -0.00002 0.00017 -0.00086
Pd4 -0.00001 -0.00005 0.00030
Pd5 -0.00035 0.00058 -0.00008
Pd6 -0.01625 0.02789 -0.00128
Os1 -0.00109 0.00147 0.00145
Os2 -0.04610 0.08002 -0.00264
Os3 0.00014 -0.00090 0.00189
Os4 0.00098 -0.00144 -0.00283
Os5 -0.00020 0.00046 -0.00131
Os6 -0.00011 0.00036 -0.00125
Os7 -0.00085 0.00127 0.00340
Os8 0.00035 -0.00009 -0.00268
Os9 0.00045 -0.00074 0.00511
Os10 0.06316 -0.10880 -0.00159

Os10 moved by 0.00750 -0.01299 0.00000
Pd1 0.00003 0.00016 0.00024
Pd2 0.00009 -0.00043 0.00210
Pd3 0.00002 0.00003 -0.00077
Pd4 0.00001 -0.00014 0.00023
Pd5 0.00033 -0.00064 -0.00015
Pd6 0.01622 -0.02795 -0.00144
Os1 0.00107 -0.00229 0.00162
Os2 0.04597 -0.07921 -0.00231
Os3 -0.00046 -0.00009 0.00184
Os4 -0.00098 0.00186 -0.00296
Os5 0.00017 -0.00022 -0.00115
Os6 0.00012 0.00017 -0.00122
Os7 0.00084 -0.00174 0.00326
Os8 -0.00034 0.00130 -0.00259
Os9 -0.00044 0.00061 0.00508
Os10 -0.06267 0.10860 -0.00176

Os10 moved by 0.00000 0.00067 -0.01498
Pd1 0.00000 0.00038 -0.00057
Pd2 0.00000 -0.00029 0.00196
Pd3 0.00000 -0.00006 -0.00095
Pd4 0.00000 -0.00035 0.00122
Pd5 0.00000 0.00006 -0.00413
Pd6 0.00000 0.00129 -0.09536
Os1 0.00000 -0.00036 0.00887
Os2 0.00000 0.00509 -0.19227
Os3 0.00000 -0.00047 -0.01389
Os4 0.00000 -0.00005 -0.02255
Os5 0.00000 0.00022 -0.00063
Os6 0.00000 0.00037 0.00145
Os7 0.00000 -0.00014 0.00000
Os8 0.00000 0.00059 -0.00172
Os9 0.00000 -0.00029 0.00433
Os10 0.00000 -0.00600 0.31425

Os10 moved by 0.00000 -0.00067 0.01498
Pd1 0.00000 -0.00011 0.00111
Pd2 0.00000 -0.00045 0.00234
Pd3 0.00000 0.00024 -0.00071
Pd4 0.00000 0.00015 -0.00077
Pd5 0.00000 -0.00011 0.00407
Pd6 0.00000 -0.00148 0.09631
Os1 0.00000 -0.00041 -0.00585
Os2 0.00000 -0.00391 0.17645
Os3 0.00000 -0.00035 0.01719
Os4 0.00000 0.00045 0.01706
Os5 0.00000 0.00005 -0.00161
Os6 0.00000 0.00014 -0.00381
Os7 0.00000 -0.00030 0.00658
Os8 0.00000 0.00059 -0.00362
Os9 0.00000 0.00013 0.00567
Os10 0.00000 0.00538 -0.31042
```

### The stretched cell

Its vectors, as rows in Å, are:

```
 -1.3698    2.3729   -0.0006
  1.3698    2.3729   -0.0006
  0.0000    1.5906  -35.3973
```

It returned this stress in GPa, positive in tension:

```
3.6063  0.0000  0.0000
0.0000  3.6072  0.0041
0.0000  0.0041  3.6290
```

So its pressure is -3.6141 GPa from the relaxed cell's -0.0001, at a volume +1.20% from it. The largest force left on an atom is 3.6 meV/Å. Its displaced cells returned these forces in eV/Å, with the shifts in Å:

```
at rest
Pd1 0.00000 0.00015 -0.00073
Pd2 0.00000 0.00003 0.00356
Pd3 0.00000 0.00002 0.00019
Pd4 0.00000 -0.00014 0.00041
Pd5 0.00000 -0.00026 -0.00009
Pd6 0.00000 -0.00015 -0.00308
Os1 0.00000 0.00049 -0.00128
Os2 0.00000 -0.00005 0.00141
Os3 0.00000 -0.00013 -0.00200
Os4 0.00000 -0.00029 0.00253
Os5 0.00000 0.00044 0.00064
Os6 0.00000 -0.00026 0.00090
Os7 0.00000 0.00021 -0.00263
Os8 0.00000 -0.00024 0.00231
Os9 0.00000 -0.00031 0.00048
Os10 0.00000 0.00047 -0.00264

Pd1 moved by -0.00750 0.01299 0.00000
Pd1 0.01140 -0.02017 -0.00106
Pd2 -0.00024 0.00047 0.00357
Pd3 -0.00501 0.00922 0.00059
Pd4 -0.00700 0.01197 0.00034
Pd5 0.00068 -0.00141 -0.00008
Pd6 0.00003 -0.00020 -0.00304
Os1 0.00002 0.00046 -0.00125
Os2 0.00000 0.00003 0.00153
Os3 -0.00002 -0.00013 -0.00195
Os4 0.00005 -0.00030 0.00242
Os5 -0.00002 0.00046 0.00060
Os6 -0.00003 -0.00013 0.00090
Os7 -0.00005 0.00019 -0.00256
Os8 0.00012 -0.00046 0.00227
Os9 0.00008 -0.00044 0.00055
Os10 -0.00002 0.00043 -0.00282

Pd1 moved by 0.00750 -0.01299 0.00000
Pd1 -0.01141 0.02045 -0.00028
Pd2 0.00023 -0.00042 0.00355
Pd3 0.00530 -0.00901 0.00056
Pd4 0.00670 -0.01241 -0.00035
Pd5 -0.00065 0.00091 -0.00015
Pd6 -0.00003 -0.00009 -0.00311
Os1 -0.00003 0.00052 -0.00131
Os2 0.00000 -0.00012 0.00130
Os3 0.00002 -0.00013 -0.00205
Os4 -0.00004 -0.00028 0.00264
Os5 0.00002 0.00042 0.00067
Os6 0.00003 -0.00038 0.00090
Os7 0.00005 0.00024 -0.00269
Os8 -0.00012 -0.00003 0.00236
Os9 -0.00008 -0.00018 0.00042
Os10 0.00001 0.00051 -0.00245

Pd1 moved by 0.00000 0.00067 -0.01498
Pd1 0.00000 -0.00041 0.13940
Pd2 0.00000 0.00012 0.00116
Pd3 0.00000 0.00032 -0.06449
Pd4 0.00000 0.00009 -0.07292
Pd5 0.00000 -0.00026 0.00004
Pd6 0.00000 -0.00017 -0.00258
Os1 0.00000 0.00050 -0.00138
Os2 0.00000 -0.00003 0.00126
Os3 0.00000 -0.00019 -0.00184
Os4 0.00000 -0.00027 0.00261
Os5 0.00000 0.00046 -0.00014
Os6 0.00000 -0.00020 0.00061
Os7 0.00000 0.00019 -0.00204
Os8 0.00000 -0.00026 0.00216
Os9 0.00000 -0.00036 0.00149
Os10 0.00000 0.00047 -0.00335

Pd1 moved by 0.00000 -0.00067 0.01498
Pd1 0.00000 0.00072 -0.14082
Pd2 0.00000 -0.00005 0.00599
Pd3 0.00000 -0.00033 0.06880
Pd4 0.00000 -0.00033 0.06974
Pd5 0.00000 -0.00026 -0.00016
Pd6 0.00000 -0.00012 -0.00354
Os1 0.00000 0.00048 -0.00119
Os2 0.00000 -0.00007 0.00155
Os3 0.00000 -0.00006 -0.00215
Os4 0.00000 -0.00032 0.00245
Os5 0.00000 0.00042 0.00143
Os6 0.00000 -0.00031 0.00119
Os7 0.00000 0.00024 -0.00322
Os8 0.00000 -0.00023 0.00247
Os9 0.00000 -0.00027 -0.00058
Os10 0.00000 0.00047 -0.00197

Pd2 moved by -0.00750 0.01299 0.00000
Pd1 -0.00024 0.00059 -0.00080
Pd2 0.01232 -0.02172 0.00327
Pd3 -0.00310 0.00543 0.00004
Pd4 0.00015 -0.00041 0.00048
Pd5 -0.00008 -0.00026 -0.00004
Pd6 0.00003 -0.00009 -0.00305
Os1 0.00004 0.00047 -0.00125
Os2 0.00013 -0.00020 0.00139
Os3 -0.00014 0.00005 -0.00196
Os4 0.00015 -0.00049 0.00252
Os5 -0.00372 0.00702 0.00065
Os6 0.00006 -0.00026 0.00084
Os7 -0.00017 0.00035 -0.00260
Os8 0.00011 -0.00049 0.00232
Os9 -0.00545 0.00946 0.00087
Os10 -0.00010 0.00054 -0.00270

Pd2 moved by 0.00750 -0.01299 0.00000
Pd1 0.00022 -0.00029 -0.00069
Pd2 -0.01292 0.02143 0.00320
Pd3 0.00333 -0.00525 -0.00012
Pd4 -0.00017 0.00011 0.00034
Pd5 0.00009 -0.00025 -0.00014
Pd6 -0.00002 -0.00020 -0.00310
Os1 -0.00005 0.00050 -0.00131
Os2 -0.00013 0.00010 0.00144
Os3 0.00013 -0.00030 -0.00205
Os4 -0.00015 -0.00009 0.00255
Os5 0.00374 -0.00612 0.00057
Os6 -0.00004 -0.00025 0.00094
Os7 0.00017 0.00007 -0.00261
Os8 -0.00012 0.00000 0.00226
Os9 0.00582 -0.00986 0.00129
Os10 0.00009 0.00040 -0.00257

Pd2 moved by 0.00000 0.00067 -0.01498
Pd1 0.00000 0.00016 -0.00315
Pd2 0.00000 -0.00105 0.16276
Pd3 0.00000 0.00017 -0.06157
Pd4 0.00000 -0.00017 0.00095
Pd5 0.00000 -0.00020 -0.00008
Pd6 0.00000 -0.00015 -0.00287
Os1 0.00000 0.00050 -0.00164
Os2 0.00000 -0.00005 0.00143
Os3 0.00000 -0.00019 -0.00220
Os4 0.00000 -0.00026 0.00269
Os5 0.00000 0.00075 -0.02242
Os6 0.00000 -0.00022 0.00086
Os7 0.00000 0.00022 0.00007
Os8 0.00000 -0.00029 -0.00065
Os9 0.00000 0.00032 -0.07139
Os10 0.00000 0.00044 -0.00279

Pd2 moved by 0.00000 -0.00067 0.01498
Pd1 0.00000 0.00015 0.00169
Pd2 0.00000 0.00119 -0.15793
Pd3 0.00000 -0.00010 0.05824
Pd4 0.00000 -0.00012 -0.00012
Pd5 0.00000 -0.00031 -0.00009
Pd6 0.00000 -0.00014 -0.00327
Os1 0.00000 0.00048 -0.00096
Os2 0.00000 -0.00005 0.00140
Os3 0.00000 -0.00006 -0.00177
Os4 0.00000 -0.00032 0.00235
Os5 0.00000 0.00012 0.02448
Os6 0.00000 -0.00031 0.00103
Os7 0.00000 0.00021 -0.00542
Os8 0.00000 -0.00020 0.00527
Os9 0.00000 -0.00103 0.07761
Os10 0.00000 0.00050 -0.00250

Pd3 moved by -0.00750 0.01299 0.00000
Pd1 -0.00531 0.00918 -0.00091
Pd2 -0.00337 0.00528 0.00388
Pd3 0.00829 -0.01348 0.00018
Pd4 0.00069 -0.00146 0.00029
Pd5 0.00000 -0.00012 -0.00013
Pd6 0.00002 -0.00022 -0.00307
Os1 -0.00002 0.00035 -0.00138
Os2 0.00000 -0.00005 0.00132
Os3 -0.00001 -0.00017 -0.00198
Os4 -0.00008 -0.00008 0.00262
Os5 0.00006 0.00015 0.00067
Os6 0.00002 -0.00025 0.00095
Os7 0.00007 0.00009 -0.00264
Os8 -0.00008 0.00003 0.00231
Os9 -0.00028 0.00021 0.00041
Os10 -0.00002 0.00053 -0.00252

Pd3 moved by 0.00750 -0.01299 0.00000
Pd1 0.00500 -0.00905 -0.00114
Pd2 0.00306 -0.00540 0.00367
Pd3 -0.00768 0.01386 0.00038
Pd4 -0.00069 0.00118 0.00049
Pd5 0.00000 -0.00040 -0.00005
Pd6 -0.00002 -0.00008 -0.00307
Os1 0.00002 0.00063 -0.00117
Os2 0.00000 -0.00004 0.00151
Os3 0.00001 -0.00008 -0.00202
Os4 0.00008 -0.00050 0.00244
Os5 -0.00008 0.00072 0.00064
Os6 -0.00002 -0.00026 0.00085
Os7 -0.00008 0.00033 -0.00262
Os8 0.00008 -0.00051 0.00232
Os9 0.00029 -0.00083 0.00054
Os10 0.00002 0.00041 -0.00276

Pd3 moved by 0.00000 0.00067 -0.01498
Pd1 0.00000 0.00062 -0.06934
Pd2 0.00000 0.00019 -0.05445
Pd3 0.00000 -0.00055 0.13068
Pd4 0.00000 -0.00018 0.00052
Pd5 0.00000 -0.00026 0.00009
Pd6 0.00000 -0.00019 -0.00315
Os1 0.00000 0.00049 -0.00137
Os2 0.00000 -0.00007 0.00156
Os3 0.00000 -0.00009 -0.00192
Os4 0.00000 -0.00033 0.00245
Os5 0.00000 0.00046 0.00026
Os6 0.00000 -0.00030 0.00095
Os7 0.00000 0.00025 -0.00235
Os8 0.00000 -0.00021 0.00214
Os9 0.00000 -0.00034 -0.00339
Os10 0.00000 0.00051 -0.00269

Pd3 moved by 0.00000 -0.00067 0.01498
Pd1 0.00000 -0.00025 0.06393
Pd2 0.00000 -0.00016 0.06536
Pd3 0.00000 0.00057 -0.13033
Pd4 0.00000 -0.00011 0.00036
Pd5 0.00000 -0.00026 -0.00023
Pd6 0.00000 -0.00010 -0.00300
Os1 0.00000 0.00050 -0.00121
Os2 0.00000 -0.00003 0.00127
Os3 0.00000 -0.00016 -0.00207
Os4 0.00000 -0.00026 0.00260
Os5 0.00000 0.00042 0.00105
Os6 0.00000 -0.00022 0.00088
Os7 0.00000 0.00018 -0.00294
Os8 0.00000 -0.00028 0.00247
Os9 0.00000 -0.00028 0.00445
Os10 0.00000 0.00043 -0.00261

Pd4 moved by -0.00750 0.01299 0.00000
Pd1 -0.00670 0.01242 0.00004
Pd2 0.00015 -0.00024 0.00358
Pd3 0.00068 -0.00130 0.00019
Pd4 0.01106 -0.01960 -0.00007
Pd5 -0.00480 0.00784 -0.00039
Pd6 -0.00021 0.00025 -0.00314
Os1 -0.00002 0.00054 -0.00124
Os2 -0.00003 -0.00004 0.00137
Os3 -0.00002 -0.00010 -0.00210
Os4 0.00000 -0.00034 0.00260
Os5 0.00002 0.00034 0.00067
Os6 0.00000 -0.00032 0.00085
Os7 0.00004 0.00023 -0.00270
Os8 -0.00006 -0.00012 0.00239
Os9 -0.00008 -0.00012 0.00040
Os10 -0.00004 0.00055 -0.00246

Pd4 moved by 0.00750 -0.01299 0.00000
Pd1 0.00700 -0.01196 -0.00067
Pd2 -0.00016 0.00028 0.00356
Pd3 -0.00070 0.00134 0.00024
Pd4 -0.01105 0.01933 0.00074
Pd5 0.00452 -0.00852 -0.00052
Pd6 0.00022 -0.00053 -0.00301
Os1 0.00001 0.00043 -0.00132
Os2 0.00003 -0.00005 0.00146
Os3 0.00002 -0.00016 -0.00190
Os4 0.00001 -0.00024 0.00245
Os5 -0.00003 0.00054 0.00061
Os6 0.00000 -0.00019 0.00095
Os7 -0.00004 0.00020 -0.00256
Os8 0.00007 -0.00036 0.00223
Os9 0.00008 -0.00049 0.00055
Os10 0.00002 0.00038 -0.00282

Pd4 moved by 0.00000 0.00067 -0.01498
Pd1 0.00000 0.00034 -0.07006
Pd2 0.00000 -0.00006 0.00408
Pd3 0.00000 0.00006 0.00024
Pd4 0.00000 -0.00065 0.13825
Pd5 0.00000 0.00003 -0.06667
Pd6 0.00000 -0.00010 -0.00545
Os1 0.00000 0.00050 -0.00135
Os2 0.00000 -0.00007 0.00095
Os3 0.00000 -0.00007 -0.00221
Os4 0.00000 -0.00029 0.00295
Os5 0.00000 0.00043 0.00097
Os6 0.00000 -0.00030 0.00083
Os7 0.00000 0.00023 -0.00278
Os8 0.00000 -0.00030 0.00251
Os9 0.00000 -0.00023 -0.00035
Os10 0.00000 0.00045 -0.00191

Pd4 moved by 0.00000 -0.00067 0.01498
Pd1 0.00000 -0.00008 0.07260
Pd2 0.00000 0.00013 0.00301
Pd3 0.00000 -0.00002 0.00008
Pd4 0.00000 0.00037 -0.13750
Pd5 0.00000 -0.00051 0.06264
Pd6 0.00000 -0.00019 -0.00073
Os1 0.00000 0.00048 -0.00122
Os2 0.00000 -0.00003 0.00187
Os3 0.00000 -0.00019 -0.00180
Os4 0.00000 -0.00029 0.00213
Os5 0.00000 0.00046 0.00030
Os6 0.00000 -0.00022 0.00096
Os7 0.00000 0.00020 -0.00245
Os8 0.00000 -0.00019 0.00210
Os9 0.00000 -0.00039 0.00134
Os10 0.00000 0.00049 -0.00332

Pd5 moved by -0.00750 0.01299 0.00000
Pd1 0.00066 -0.00101 -0.00075
Pd2 -0.00009 0.00002 0.00350
Pd3 0.00000 0.00016 0.00020
Pd4 -0.00452 0.00812 0.00077
Pd5 0.00843 -0.01579 -0.00005
Pd6 -0.00399 0.00717 -0.00342
Os1 0.00001 0.00045 -0.00126
Os2 -0.00017 0.00028 0.00142
Os3 -0.00008 0.00005 -0.00199
Os4 -0.00005 -0.00022 0.00251
Os5 0.00007 0.00050 0.00069
Os6 -0.00003 -0.00018 0.00088
Os7 0.00003 0.00011 -0.00262
Os8 0.00002 -0.00029 0.00230
Os9 0.00000 -0.00039 0.00053
Os10 -0.00029 0.00101 -0.00272

Pd5 moved by 0.00750 -0.01299 0.00000
Pd1 -0.00067 0.00131 -0.00065
Pd2 0.00008 0.00003 0.00360
Pd3 0.00000 -0.00012 0.00019
Pd4 0.00481 -0.00824 0.00054
Pd5 -0.00905 0.01492 -0.00005
Pd6 0.00433 -0.00726 -0.00327
Os1 -0.00001 0.00053 -0.00129
Os2 0.00016 -0.00039 0.00143
Os3 0.00007 -0.00030 -0.00199
Os4 0.00005 -0.00036 0.00252
Os5 -0.00007 0.00039 0.00057
Os6 0.00003 -0.00034 0.00091
Os7 -0.00003 0.00032 -0.00263
Os8 -0.00002 -0.00020 0.00234
Os9 0.00001 -0.00023 0.00044
Os10 0.00030 -0.00006 -0.00266

Pd5 moved by 0.00000 0.00067 -0.01498
Pd1 0.00000 0.00006 -0.00066
Pd2 0.00000 -0.00002 0.00357
Pd3 0.00000 0.00007 0.00034
Pd4 0.00000 0.00016 -0.06230
Pd5 0.00000 -0.00103 0.13262
Pd6 0.00000 0.00038 -0.06919
Os1 0.00000 0.00046 -0.00135
Os2 0.00000 0.00002 0.00082
Os3 0.00000 -0.00012 -0.00269
Os4 0.00000 -0.00030 0.00319
Os5 0.00000 0.00043 0.00057
Os6 0.00000 -0.00027 0.00057
Os7 0.00000 0.00023 -0.00240
Os8 0.00000 -0.00023 0.00229
Os9 0.00000 -0.00030 0.00052
Os10 0.00000 0.00046 -0.00589

Pd5 moved by 0.00000 -0.00067 0.01498
Pd1 0.00000 0.00026 -0.00084
Pd2 0.00000 0.00008 0.00357
Pd3 0.00000 -0.00003 0.00001
Pd4 0.00000 -0.00050 0.06699
Pd5 0.00000 0.00050 -0.13248
Pd6 0.00000 -0.00061 0.05910
Os1 0.00000 0.00053 -0.00123
Os2 0.00000 -0.00011 0.00202
Os3 0.00000 -0.00013 -0.00132
Os4 0.00000 -0.00028 0.00188
Os5 0.00000 0.00045 0.00072
Os6 0.00000 -0.00025 0.00124
Os7 0.00000 0.00020 -0.00284
Os8 0.00000 -0.00026 0.00232
Os9 0.00000 -0.00032 0.00043
Os10 0.00000 0.00047 0.00042

Pd6 moved by -0.00750 0.01299 0.00000
Pd1 0.00004 0.00010 -0.00071
Pd2 0.00003 0.00008 0.00356
Pd3 0.00002 -0.00005 0.00023
Pd4 -0.00021 0.00025 0.00036
Pd5 -0.00432 0.00686 0.00016
Pd6 0.01737 -0.03030 -0.00257
Os1 -0.00033 0.00098 -0.00130
Os2 0.00104 -0.00162 0.00150
Os3 0.00079 -0.00154 -0.00193
Os4 0.00006 -0.00037 0.00244
Os5 -0.00012 0.00052 0.00059
Os6 0.00004 -0.00030 0.00101
Os7 -0.00018 0.00060 -0.00268
Os8 0.00009 -0.00039 0.00230
Os9 0.00011 -0.00047 0.00054
Os10 -0.01441 0.02564 -0.00349

Pd6 moved by 0.00750 -0.01299 0.00000
Pd1 -0.00002 0.00021 -0.00075
Pd2 -0.00003 -0.00003 0.00355
Pd3 -0.00002 0.00010 0.00016
Pd4 0.00022 -0.00053 0.00041
Pd5 0.00401 -0.00756 0.00039
Pd6 -0.01759 0.02991 -0.00267
Os1 0.00032 -0.00001 -0.00118
Os2 -0.00084 0.00164 0.00144
Os3 -0.00081 0.00127 -0.00192
Os4 -0.00005 -0.00022 0.00245
Os5 0.00011 0.00036 0.00068
Os6 -0.00003 -0.00021 0.00081
Os7 0.00017 -0.00018 -0.00262
Os8 -0.00008 -0.00009 0.00234
Os9 -0.00010 -0.00015 0.00043
Os10 0.01475 -0.02451 -0.00352

Pd6 moved by 0.00000 0.00067 -0.01498
Pd1 0.00000 0.00012 -0.00024
Pd2 0.00000 0.00000 0.00375
Pd3 0.00000 0.00002 0.00012
Pd4 0.00000 -0.00005 -0.00196
Pd5 0.00000 0.00016 -0.06232
Pd6 0.00000 -0.00175 0.16409
Os1 0.00000 0.00045 0.00017
Os2 0.00000 -0.00024 -0.01170
Os3 0.00000 -0.00013 -0.00946
Os4 0.00000 -0.00022 0.00511
Os5 0.00000 0.00044 0.00113
Os6 0.00000 -0.00030 0.00021
Os7 0.00000 0.00023 -0.00294
Os8 0.00000 -0.00021 0.00226
Os9 0.00000 -0.00028 0.00008
Os10 0.00000 0.00177 -0.08828

Pd6 moved by 0.00000 -0.00067 0.01498
Pd1 0.00000 0.00019 -0.00120
Pd2 0.00000 0.00006 0.00337
Pd3 0.00000 0.00002 0.00026
Pd4 0.00000 -0.00024 0.00276
Pd5 0.00000 -0.00073 0.06598
Pd6 0.00000 0.00140 -0.16803
Os1 0.00000 0.00054 -0.00276
Os2 0.00000 0.00012 0.01425
Os3 0.00000 -0.00012 0.00533
Os4 0.00000 -0.00037 0.00003
Os5 0.00000 0.00045 0.00019
Os6 0.00000 -0.00021 0.00161
Os7 0.00000 0.00020 -0.00231
Os8 0.00000 -0.00028 0.00233
Os9 0.00000 -0.00034 0.00087
Os10 0.00000 -0.00068 0.07732

Os1 moved by -0.00750 0.01299 0.00000
Pd1 0.00003 0.00013 -0.00074
Pd2 0.00004 0.00002 0.00354
Pd3 -0.00002 -0.00013 0.00018
Pd4 -0.00001 -0.00009 0.00040
Pd5 0.00001 -0.00030 -0.00006
Pd6 -0.00032 0.00035 -0.00304
Os1 0.07451 -0.12927 -0.00116
Os2 0.00128 -0.00202 0.00128
Os3 0.00085 -0.00192 -0.00209
Os4 -0.03721 0.06477 0.00432
Os5 0.00010 0.00034 0.00040
Os6 -0.03862 0.06723 -0.00139
Os7 0.00049 -0.00103 -0.00220
Os8 0.00019 -0.00048 0.00252
Os9 -0.00019 0.00000 0.00055
Os10 -0.00112 0.00239 -0.00251

Os1 moved by 0.00750 -0.01299 0.00000
Pd1 -0.00002 0.00018 -0.00072
Pd2 -0.00005 0.00005 0.00355
Pd3 0.00002 0.00016 0.00019
Pd4 0.00001 -0.00020 0.00042
Pd5 -0.00001 -0.00022 -0.00012
Pd6 0.00032 -0.00063 -0.00316
Os1 -0.07446 0.13021 -0.00112
Os2 -0.00129 0.00191 0.00158
Os3 -0.00112 0.00151 -0.00216
Os4 0.03743 -0.06520 0.00399
Os5 -0.00012 0.00054 0.00049
Os6 0.03904 -0.06748 -0.00074
Os7 -0.00087 0.00124 -0.00251
Os8 -0.00019 0.00000 0.00228
Os9 0.00020 -0.00062 0.00064
Os10 0.00111 -0.00146 -0.00262

Os1 moved by 0.00000 0.00067 -0.01498
Pd1 0.00000 0.00012 -0.00081
Pd2 0.00000 -0.00001 0.00322
Pd3 0.00000 0.00013 0.00010
Pd4 0.00000 -0.00019 0.00034
Pd5 0.00000 -0.00028 -0.00016
Pd6 0.00000 -0.00004 -0.00160
Os1 0.00000 -0.00616 0.28599
Os2 0.00000 -0.00008 -0.02025
Os3 0.00000 -0.00043 -0.01568
Os4 0.00000 0.00268 -0.10666
Os5 0.00000 0.00024 0.00834
Os6 0.00000 0.00383 -0.12240
Os7 0.00000 0.00024 -0.01649
Os8 0.00000 -0.00054 -0.01983
Os9 0.00000 -0.00016 0.00152
Os10 0.00000 0.00065 0.00436

Os1 moved by 0.00000 -0.00067 0.01498
Pd1 0.00000 0.00020 -0.00062
Pd2 0.00000 0.00007 0.00390
Pd3 0.00000 -0.00010 0.00026
Pd4 0.00000 -0.00010 0.00047
Pd5 0.00000 -0.00024 -0.00004
Pd6 0.00000 -0.00023 -0.00454
Os1 0.00000 0.00711 -0.28818
Os2 0.00000 0.00000 0.02319
Os3 0.00000 0.00015 0.01178
Os4 0.00000 -0.00351 0.12288
Os5 0.00000 0.00063 -0.00711
Os6 0.00000 -0.00404 0.11233
Os7 0.00000 0.00013 0.01152
Os8 0.00000 0.00009 0.02441
Os9 0.00000 -0.00045 -0.00056
Os10 0.00000 0.00028 -0.00970

Os2 moved by -0.00750 0.01299 0.00000
Pd1 0.00000 0.00023 -0.00073
Pd2 0.00013 -0.00012 0.00354
Pd3 0.00000 0.00001 0.00020
Pd4 -0.00002 -0.00013 0.00041
Pd5 -0.00015 0.00008 -0.00012
Pd6 0.00101 -0.00173 -0.00309
Os1 0.00127 -0.00147 -0.00119
Os2 0.08097 -0.14026 0.00171
Os3 -0.03854 0.06609 -0.00419
Os4 -0.00044 0.00075 0.00300
Os5 -0.00006 0.00065 0.00050
Os6 0.00009 -0.00039 0.00058
Os7 0.00070 -0.00102 -0.00247
Os8 -0.00054 0.00060 0.00240
Os9 -0.00023 -0.00003 0.00057
Os10 -0.04419 0.07674 -0.00113

Os2 moved by 0.00750 -0.01299 0.00000
Pd1 0.00000 0.00007 -0.00070
Pd2 -0.00013 0.00018 0.00356
Pd3 0.00000 0.00003 0.00016
Pd4 0.00003 -0.00014 0.00038
Pd5 0.00018 -0.00059 -0.00004
Pd6 -0.00087 0.00153 -0.00325
Os1 -0.00129 0.00245 -0.00108
Os2 -0.08087 0.14021 0.00140
Os3 0.03808 -0.06661 -0.00448
Os4 0.00079 -0.00113 0.00308
Os5 0.00003 0.00023 0.00054
Os6 -0.00007 -0.00012 0.00047
Os7 -0.00069 0.00144 -0.00238
Os8 0.00053 -0.00109 0.00232
Os9 0.00024 -0.00058 0.00053
Os10 0.04405 -0.07588 -0.00053

Os2 moved by 0.00000 0.00067 -0.01498
Pd1 0.00000 0.00003 -0.00085
Pd2 0.00000 0.00005 0.00361
Pd3 0.00000 0.00013 0.00031
Pd4 0.00000 -0.00010 -0.00007
Pd5 0.00000 -0.00023 -0.00069
Pd6 0.00000 -0.00025 -0.01602
Os1 0.00000 0.00057 -0.02314
Os2 0.00000 -0.00743 0.33373
Os3 0.00000 0.00325 -0.12496
Os4 0.00000 -0.00033 -0.01206
Os5 0.00000 0.00036 0.00046
Os6 0.00000 -0.00014 0.00757
Os7 0.00000 0.00011 0.00095
Os8 0.00000 -0.00026 -0.00068
Os9 0.00000 -0.00018 0.00145
Os10 0.00000 0.00442 -0.16961

Os2 moved by 0.00000 -0.00067 0.01498
Pd1 0.00000 0.00029 -0.00055
Pd2 0.00000 0.00001 0.00358
Pd3 0.00000 -0.00009 0.00001
Pd4 0.00000 -0.00020 0.00084
Pd5 0.00000 -0.00028 0.00052
Pd6 0.00000 -0.00001 0.00992
Os1 0.00000 0.00044 0.02029
Os2 0.00000 0.00731 -0.33301
Os3 0.00000 -0.00322 0.10895
Os4 0.00000 -0.00029 0.01810
Os5 0.00000 0.00054 0.00095
Os6 0.00000 -0.00038 -0.00597
Os7 0.00000 0.00033 -0.00604
Os8 0.00000 -0.00023 0.00523
Os9 0.00000 -0.00046 -0.00064
Os10 0.00000 -0.00374 0.17780

Os3 moved by -0.00750 0.01299 0.00000
Pd1 -0.00002 0.00016 -0.00067
Pd2 -0.00013 0.00021 0.00362
Pd3 -0.00001 -0.00003 0.00015
Pd4 -0.00003 -0.00011 0.00036
Pd5 -0.00008 -0.00009 -0.00009
Pd6 0.00079 -0.00156 -0.00312
Os1 0.00087 -0.00128 -0.00095
Os2 -0.03810 0.06643 0.00337
Os3 0.07086 -0.12285 -0.00223
Os4 -0.03386 0.05867 0.00072
Os5 -0.00040 0.00104 0.00077
Os6 0.00033 -0.00076 0.00092
Os7 -0.00113 0.00206 -0.00273
Os8 0.00039 -0.00091 0.00232
Os9 0.00043 -0.00099 0.00034
Os10 0.00009 0.00001 -0.00279

Os3 moved by 0.00750 -0.01299 0.00000
Pd1 0.00002 0.00016 -0.00078
Pd2 0.00013 -0.00014 0.00351
Pd3 0.00001 0.00006 0.00022
Pd4 0.00002 -0.00018 0.00046
Pd5 0.00007 -0.00044 -0.00010
Pd6 -0.00081 0.00126 -0.00300
Os1 -0.00110 0.00215 -0.00130
Os2 0.03853 -0.06628 0.00307
Os3 -0.07088 0.12253 -0.00226
Os4 0.03413 -0.05907 0.00135
Os5 0.00041 -0.00014 0.00047
Os6 -0.00036 0.00024 0.00069
Os7 0.00113 -0.00165 -0.00256
Os8 -0.00041 0.00041 0.00243
Os9 -0.00043 0.00036 0.00062
Os10 -0.00046 0.00073 -0.00283

Os3 moved by 0.00000 0.00067 -0.01498
Pd1 0.00000 0.00010 -0.00057
Pd2 0.00000 -0.00002 0.00334
Pd3 0.00000 -0.00001 0.00026
Pd4 0.00000 -0.00003 0.00020
Pd5 0.00000 -0.00025 -0.00079
Pd6 0.00000 -0.00021 -0.01043
Os1 0.00000 0.00036 -0.01499
Os2 0.00000 0.00304 -0.10960
Os3 0.00000 -0.00643 0.26648
Os4 0.00000 0.00332 -0.10455
Os5 0.00000 0.00043 -0.00225
Os6 0.00000 -0.00048 -0.02089
Os7 0.00000 0.00019 0.00481
Os8 0.00000 -0.00019 0.00552
Os9 0.00000 -0.00026 0.00166
Os10 0.00000 0.00043 -0.01821

Os3 moved by 0.00000 -0.00067 0.01498
Pd1 0.00000 0.00021 -0.00088
Pd2 0.00000 0.00008 0.00378
Pd3 0.00000 0.00004 0.00011
Pd4 0.00000 -0.00026 0.00061
Pd5 0.00000 -0.00026 0.00058
Pd6 0.00000 -0.00007 0.00436
Os1 0.00000 0.00062 0.01245
Os2 0.00000 -0.00346 0.12435
Os3 0.00000 0.00620 -0.27247
Os4 0.00000 -0.00364 0.09990
Os5 0.00000 0.00046 0.00339
Os6 0.00000 -0.00005 0.02232
Os7 0.00000 0.00026 -0.00996
Os8 0.00000 -0.00030 -0.00074
Os9 0.00000 -0.00036 -0.00066
Os10 0.00000 0.00053 0.01287

Os4 moved by -0.00750 0.01299 0.00000
Pd1 0.00005 0.00015 -0.00075
Pd2 0.00015 -0.00017 0.00350
Pd3 -0.00008 0.00023 0.00023
Pd4 -0.00001 -0.00019 0.00041
Pd5 -0.00005 -0.00019 -0.00009
Pd6 0.00005 -0.00021 -0.00305
Os1 -0.03737 0.06544 -0.00264
Os2 -0.00047 0.00099 0.00146
Os3 -0.03407 0.05868 -0.00078
Os4 0.06943 -0.12162 0.00276
Os5 0.00096 -0.00121 0.00056
Os6 0.00045 -0.00058 0.00065
Os7 0.00246 -0.00359 -0.00264
Os8 -0.00129 0.00185 0.00243
Os9 -0.00127 0.00171 0.00061
Os10 0.00104 -0.00130 -0.00267

Os4 moved by 0.00750 -0.01299 0.00000
Pd1 -0.00004 0.00016 -0.00070
Pd2 -0.00015 0.00023 0.00357
Pd3 0.00008 -0.00018 0.00015
Pd4 0.00000 -0.00009 0.00041
Pd5 0.00005 -0.00034 -0.00011
Pd6 -0.00005 -0.00006 -0.00292
Os1 0.03727 -0.06453 -0.00307
Os2 0.00077 -0.00091 0.00135
Os3 0.03392 -0.05905 -0.00001
Os4 -0.06981 0.12087 0.00243
Os5 -0.00093 0.00209 0.00059
Os6 -0.00013 0.00024 0.00079
Os7 -0.00246 0.00401 -0.00218
Os8 0.00128 -0.00232 0.00206
Os9 0.00124 -0.00234 0.00054
Os10 -0.00104 0.00223 -0.00290

Os4 moved by 0.00000 0.00067 -0.01498
Pd1 0.00000 0.00029 -0.00064
Pd2 0.00000 0.00004 0.00373
Pd3 0.00000 -0.00008 0.00011
Pd4 0.00000 -0.00024 0.00080
Pd5 0.00000 -0.00025 0.00056
Pd6 0.00000 -0.00014 -0.00051
Os1 0.00000 0.00378 -0.12174
Os2 0.00000 0.00006 -0.01381
Os3 0.00000 0.00312 -0.09920
Os4 0.00000 -0.00671 0.28027
Os5 0.00000 0.00052 0.00353
Os6 0.00000 -0.00050 -0.01334
Os7 0.00000 0.00018 -0.02591
Os8 0.00000 -0.00001 0.01006
Os9 0.00000 -0.00037 -0.00287
Os10 0.00000 0.00031 -0.02104

Os4 moved by 0.00000 -0.00067 0.01498
Pd1 0.00000 0.00003 -0.00081
Pd2 0.00000 0.00002 0.00339
Pd3 0.00000 0.00011 0.00026
Pd4 0.00000 -0.00006 0.00000
Pd5 0.00000 -0.00027 -0.00074
Pd6 0.00000 -0.00014 -0.00558
Os1 0.00000 -0.00253 0.10779
Os2 0.00000 -0.00013 0.01631
Os3 0.00000 -0.00367 0.10525
Os4 0.00000 0.00612 -0.27376
Os5 0.00000 0.00036 -0.00218
Os6 0.00000 0.00000 0.01510
Os7 0.00000 0.00022 0.02063
Os8 0.00000 -0.00046 -0.00543
Os9 0.00000 -0.00024 0.00378
Os10 0.00000 0.00063 0.01599

Os5 moved by -0.00750 0.01299 0.00000
Pd1 -0.00002 0.00017 -0.00072
Pd2 -0.00372 0.00661 0.00372
Pd3 0.00008 -0.00026 0.00014
Pd4 0.00003 -0.00024 0.00041
Pd5 0.00007 -0.00020 -0.00007
Pd6 -0.00011 -0.00007 -0.00304
Os1 0.00010 0.00039 -0.00077
Os2 -0.00003 0.00016 0.00160
Os3 -0.00040 0.00047 -0.00195
Os4 0.00094 -0.00194 0.00214
Os5 0.08162 -0.14144 0.00062
Os6 0.00132 -0.00237 0.00075
Os7 -0.00120 0.00187 -0.00334
Os8 -0.03972 0.06917 0.00484
Os9 -0.03868 0.06676 -0.00154
Os10 -0.00026 0.00092 -0.00279

Os5 moved by 0.00750 -0.01299 0.00000
Pd1 0.00002 0.00013 -0.00069
Pd2 0.00373 -0.00653 0.00368
Pd3 -0.00007 0.00030 0.00020
Pd4 -0.00003 -0.00004 0.00040
Pd5 -0.00007 -0.00032 -0.00010
Pd6 0.00011 -0.00022 -0.00306
Os1 -0.00013 0.00059 -0.00111
Os2 0.00006 -0.00026 0.00143
Os3 0.00041 -0.00071 -0.00203
Os4 -0.00095 0.00135 0.00243
Os5 -0.08186 0.14220 0.00030
Os6 -0.00132 0.00186 0.00093
Os7 0.00091 -0.00162 -0.00315
Os8 0.04013 -0.06941 0.00461
Os9 0.03879 -0.06734 -0.00118
Os10 0.00026 0.00002 -0.00267

Os5 moved by 0.00000 0.00067 -0.01498
Pd1 0.00000 0.00020 -0.00147
Pd2 0.00000 0.00033 -0.01992
Pd3 0.00000 -0.00001 -0.00022
Pd4 0.00000 -0.00019 0.00073
Pd5 0.00000 -0.00032 -0.00016
Pd6 0.00000 -0.00008 -0.00260
Os1 0.00000 0.00056 0.00655
Os2 0.00000 -0.00003 0.00116
Os3 0.00000 -0.00027 -0.00480
Os4 0.00000 -0.00037 0.00529
Os5 0.00000 -0.00700 0.34073
Os6 0.00000 -0.00006 -0.02072
Os7 0.00000 0.00022 -0.01780
Os8 0.00000 0.00296 -0.11056
Os9 0.00000 0.00348 -0.17415
Os10 0.00000 0.00059 -0.00205

Os5 moved by 0.00000 -0.00067 0.01498
Pd1 0.00000 0.00011 0.00009
Pd2 0.00000 -0.00026 0.02696
Pd3 0.00000 0.00005 0.00058
Pd4 0.00000 -0.00010 0.00006
Pd5 0.00000 -0.00020 0.00000
Pd6 0.00000 -0.00020 -0.00354
Os1 0.00000 0.00046 -0.00893
Os2 0.00000 -0.00009 0.00164
Os3 0.00000 0.00001 0.00085
Os4 0.00000 -0.00023 -0.00041
Os5 0.00000 0.00791 -0.33647
Os6 0.00000 -0.00047 0.02275
Os7 0.00000 0.00022 0.01163
Os8 0.00000 -0.00374 0.12716
Os9 0.00000 -0.00386 0.16083
Os10 0.00000 0.00038 -0.00321

Os6 moved by -0.00750 0.01299 0.00000
Pd1 -0.00003 0.00028 -0.00076
Pd2 0.00005 0.00002 0.00354
Pd3 0.00002 0.00002 0.00021
Pd4 0.00000 -0.00020 0.00045
Pd5 -0.00003 -0.00018 -0.00007
Pd6 0.00004 -0.00019 -0.00301
Os1 -0.03905 0.06771 0.00028
Os2 0.00010 -0.00018 0.00148
Os3 0.00035 -0.00063 -0.00187
Os4 0.00048 -0.00060 0.00239
Os5 0.00132 -0.00168 0.00034
Os6 0.07503 -0.13060 0.00083
Os7 -0.03791 0.06558 -0.00398
Os8 0.00111 -0.00184 0.00252
Os9 -0.00143 0.00206 0.00052
Os10 -0.00003 0.00042 -0.00287

Os6 moved by 0.00750 -0.01299 0.00000
Pd1 0.00003 0.00003 -0.00068
Pd2 -0.00005 0.00004 0.00362
Pd3 -0.00002 0.00002 0.00015
Pd4 0.00000 -0.00008 0.00038
Pd5 0.00003 -0.00034 -0.00010
Pd6 -0.00004 -0.00010 -0.00309
Os1 0.03861 -0.06700 0.00109
Os2 -0.00007 0.00010 0.00170
Os3 -0.00033 0.00036 -0.00219
Os4 -0.00010 0.00023 0.00201
Os5 -0.00132 0.00256 0.00090
Os6 -0.07504 0.13014 0.00070
Os7 0.03764 -0.06532 -0.00458
Os8 -0.00080 0.00153 0.00244
Os9 0.00144 -0.00269 0.00031
Os10 0.00002 0.00052 -0.00267

Os6 moved by 0.00000 0.00067 -0.01498
Pd1 0.00000 0.00017 -0.00101
Pd2 0.00000 0.00008 0.00349
Pd3 0.00000 -0.00004 0.00021
Pd4 0.00000 -0.00009 0.00035
Pd5 0.00000 -0.00024 -0.00043
Pd6 0.00000 -0.00026 -0.00373
Os1 0.00000 0.00418 -0.11272
Os2 0.00000 -0.00011 0.00819
Os3 0.00000 -0.00031 -0.02354
Os4 0.00000 -0.00021 -0.01183
Os5 0.00000 0.00043 -0.02119
Os6 0.00000 -0.00701 0.28967
Os7 0.00000 0.00346 -0.12495
Os8 0.00000 -0.00041 -0.01133
Os9 0.00000 -0.00012 0.00916
Os10 0.00000 0.00047 -0.00034

Os6 moved by 0.00000 -0.00067 0.01498
Pd1 0.00000 0.00015 -0.00043
Pd2 0.00000 -0.00002 0.00366
Pd3 0.00000 0.00008 0.00015
Pd4 0.00000 -0.00020 0.00047
Pd5 0.00000 -0.00028 0.00024
Pd6 0.00000 -0.00002 -0.00233
Os1 0.00000 -0.00350 0.12202
Os2 0.00000 0.00003 -0.00532
Os3 0.00000 0.00002 0.01965
Os4 0.00000 -0.00032 0.01658
Os5 0.00000 0.00045 0.02231
Os6 0.00000 0.00652 -0.28816
Os7 0.00000 -0.00279 0.10840
Os8 0.00000 -0.00006 0.01593
Os9 0.00000 -0.00050 -0.00818
Os10 0.00000 0.00045 -0.00500

Os7 moved by -0.00750 0.01299 0.00000
Pd1 -0.00005 0.00013 -0.00070
Pd2 -0.00017 0.00017 0.00352
Pd3 0.00007 -0.00010 0.00015
Pd4 0.00003 -0.00012 0.00040
Pd5 0.00003 -0.00036 -0.00011
Pd6 -0.00017 0.00025 -0.00301
Os1 0.00050 -0.00073 -0.00119
Os2 0.00069 -0.00128 0.00151
Os3 -0.00112 0.00172 -0.00177
Os4 0.00246 -0.00408 0.00209
Os5 -0.00120 0.00211 0.00071
Os6 -0.03772 0.06523 0.00267
Os7 0.06892 -0.11924 -0.00262
Os8 -0.03275 0.05682 0.00041
Os9 0.00140 -0.00263 0.00067
Os10 -0.00092 0.00211 -0.00276

Os7 moved by 0.00750 -0.01299 0.00000
Pd1 0.00006 0.00018 -0.00075
Pd2 0.00018 -0.00011 0.00352
Pd3 -0.00008 0.00014 0.00022
Pd4 -0.00005 -0.00016 0.00043
Pd5 -0.00003 -0.00016 -0.00008
Pd6 0.00018 -0.00053 -0.00302
Os1 -0.00086 0.00153 -0.00099
Os2 -0.00071 0.00118 0.00143
Os3 0.00114 -0.00199 -0.00199
Os4 -0.00246 0.00351 0.00240
Os5 0.00091 -0.00139 0.00056
Os6 0.03783 -0.06568 0.00225
Os7 -0.06852 0.11981 -0.00286
Os8 0.03291 -0.05716 0.00119
Os9 -0.00143 0.00199 0.00047
Os10 0.00093 -0.00117 -0.00280

Os7 moved by 0.00000 0.00067 -0.01498
Pd1 0.00000 0.00008 -0.00013
Pd2 0.00000 0.00003 0.00632
Pd3 0.00000 0.00002 0.00048
Pd4 0.00000 -0.00006 0.00025
Pd5 0.00000 -0.00027 0.00013
Pd6 0.00000 -0.00009 -0.00339
Os1 0.00000 0.00025 -0.01527
Os2 0.00000 -0.00006 0.00489
Os3 0.00000 0.00006 0.00542
Os4 0.00000 -0.00022 -0.02077
Os5 0.00000 0.00064 -0.01383
Os6 0.00000 0.00263 -0.11003
Os7 0.00000 -0.00606 0.27225
Os8 0.00000 0.00323 -0.10271
Os9 0.00000 -0.00068 -0.01786
Os10 0.00000 0.00049 -0.00576

Os7 moved by 0.00000 -0.00067 0.01498
Pd1 0.00000 0.00023 -0.00130
Pd2 0.00000 0.00003 0.00083
Pd3 0.00000 0.00002 -0.00011
Pd4 0.00000 -0.00023 0.00057
Pd5 0.00000 -0.00025 -0.00031
Pd6 0.00000 -0.00020 -0.00276
Os1 0.00000 0.00073 0.01277
Os2 0.00000 -0.00004 -0.00211
Os3 0.00000 -0.00033 -0.00937
Os4 0.00000 -0.00035 0.02577
Os5 0.00000 0.00024 0.01555
Os6 0.00000 -0.00341 0.12332
Os7 0.00000 0.00648 -0.27915
Os8 0.00000 -0.00344 0.09746
Os9 0.00000 0.00005 0.01833
Os10 0.00000 0.00045 0.00050

Os8 moved by -0.00750 0.01299 0.00000
Pd1 0.00012 -0.00006 -0.00073
Pd2 0.00012 -0.00022 0.00358
Pd3 -0.00008 0.00029 0.00015
Pd4 -0.00007 -0.00003 0.00046
Pd5 0.00002 -0.00031 -0.00011
Pd6 0.00009 -0.00029 -0.00311
Os1 0.00020 0.00025 -0.00093
Os2 -0.00054 0.00080 0.00149
Os3 0.00042 -0.00078 -0.00211
Os4 -0.00129 0.00180 0.00241
Os5 -0.04010 0.06965 -0.00097
Os6 0.00107 -0.00188 0.00082
Os7 -0.03296 0.05710 -0.00153
Os8 0.07100 -0.12342 0.00270
Os9 0.00166 -0.00268 0.00054
Os10 0.00035 -0.00024 -0.00268

Os8 moved by 0.00750 -0.01299 0.00000
Pd1 -0.00011 0.00037 -0.00073
Pd2 -0.00012 0.00028 0.00352
Pd3 0.00008 -0.00025 0.00018
Pd4 0.00006 -0.00026 0.00036
Pd5 -0.00002 -0.00021 -0.00007
Pd6 -0.00008 0.00001 -0.00303
Os1 -0.00019 0.00074 -0.00144
Os2 0.00053 -0.00090 0.00138
Os3 -0.00039 0.00054 -0.00196
Os4 0.00128 -0.00237 0.00260
Os5 0.03976 -0.06895 -0.00135
Os6 -0.00084 0.00149 0.00067
Os7 0.03270 -0.05687 -0.00083
Os8 -0.07102 0.12298 0.00262
Os9 -0.00129 0.00225 0.00067
Os10 -0.00036 0.00117 -0.00261

Os8 moved by 0.00000 0.00067 -0.01498
Pd1 0.00000 0.00020 -0.00087
Pd2 0.00000 -0.00002 0.00062
Pd3 0.00000 0.00003 0.00001
Pd4 0.00000 -0.00023 0.00061
Pd5 0.00000 -0.00024 -0.00010
Pd6 0.00000 -0.00013 -0.00310
Os1 0.00000 0.00034 -0.02320
Os2 0.00000 -0.00005 -0.00150
Os3 0.00000 -0.00010 0.00108
Os4 0.00000 -0.00040 0.01018
Os5 0.00000 0.00404 -0.12427
Os6 0.00000 -0.00039 -0.01275
Os7 0.00000 0.00347 -0.09796
Os8 0.00000 -0.00664 0.27353
Os9 0.00000 -0.00037 -0.02057
Os10 0.00000 0.00048 -0.00171

Os8 moved by 0.00000 -0.00067 0.01498
Pd1 0.00000 0.00012 -0.00056
Pd2 0.00000 0.00008 0.00654
Pd3 0.00000 0.00000 0.00035
Pd4 0.00000 -0.00006 0.00019
Pd5 0.00000 -0.00028 -0.00007
Pd6 0.00000 -0.00015 -0.00303
Os1 0.00000 0.00065 0.02104
Os2 0.00000 -0.00005 0.00441
Os3 0.00000 -0.00016 -0.00518
Os4 0.00000 -0.00020 -0.00528
Os5 0.00000 -0.00283 0.11346
Os6 0.00000 -0.00012 0.01451
Os7 0.00000 -0.00330 0.10222
Os8 0.00000 0.00611 -0.26644
Os9 0.00000 -0.00030 0.02143
Os10 0.00000 0.00046 -0.00359

Os9 moved by -0.00750 0.01299 0.00000
Pd1 0.00008 0.00002 -0.00069
Pd2 -0.00580 0.00960 0.00305
Pd3 -0.00028 0.00054 0.00027
Pd4 -0.00008 0.00005 0.00035
Pd5 0.00000 -0.00034 -0.00010
Pd6 0.00011 -0.00031 -0.00309
Os1 -0.00020 0.00080 -0.00121
Os2 -0.00023 0.00023 0.00137
Os3 0.00043 -0.00080 -0.00207
Os4 -0.00126 0.00174 0.00255
Os5 -0.03844 0.06769 0.00159
Os6 -0.00142 0.00212 0.00082
Os7 0.00142 -0.00211 -0.00277
Os8 0.00164 -0.00260 0.00281
Os9 0.04354 -0.07631 -0.00031
Os10 0.00051 -0.00033 -0.00256

Os9 moved by 0.00750 -0.01299 0.00000
Pd1 -0.00008 0.00028 -0.00076
Pd2 0.00548 -0.00973 0.00339
Pd3 0.00028 -0.00050 0.00017
Pd4 0.00008 -0.00033 0.00047
Pd5 0.00001 -0.00018 -0.00007
Pd6 -0.00010 0.00002 -0.00302
Os1 0.00019 0.00018 -0.00098
Os2 0.00024 -0.00032 0.00159
Os3 -0.00043 0.00054 -0.00193
Os4 0.00125 -0.00232 0.00226
Os5 0.03905 -0.06645 0.00201
Os6 0.00145 -0.00262 0.00094
Os7 -0.00141 0.00251 -0.00319
Os8 -0.00131 0.00232 0.00297
Os9 -0.04417 0.07533 -0.00099
Os10 -0.00052 0.00126 -0.00285

Os9 moved by 0.00000 0.00067 -0.01498
Pd1 0.00000 0.00007 0.00035
Pd2 0.00000 0.00081 -0.07314
Pd3 0.00000 0.00012 -0.00379
Pd4 0.00000 -0.00005 -0.00044
Pd5 0.00000 -0.00031 -0.00003
Pd6 0.00000 -0.00022 -0.00349
Os1 0.00000 0.00057 -0.00023
Os2 0.00000 -0.00007 0.00244
Os3 0.00000 0.00001 -0.00082
Os4 0.00000 -0.00023 -0.00086
Os5 0.00000 0.00394 -0.15945
Os6 0.00000 -0.00026 0.00972
Os7 0.00000 -0.00002 -0.02108
Os8 0.00000 -0.00030 -0.01846
Os9 0.00000 -0.00448 0.27273
Os10 0.00000 0.00042 -0.00346

Os9 moved by 0.00000 -0.00067 0.01498
Pd1 0.00000 0.00023 -0.00172
Pd2 0.00000 -0.00064 0.07581
Pd3 0.00000 -0.00008 0.00403
Pd4 0.00000 -0.00024 0.00124
Pd5 0.00000 -0.00020 -0.00012
Pd6 0.00000 -0.00008 -0.00268
Os1 0.00000 0.00043 -0.00231
Os2 0.00000 -0.00005 0.00037
Os3 0.00000 -0.00025 -0.00314
Os4 0.00000 -0.00036 0.00577
Os5 0.00000 -0.00336 0.17549
Os6 0.00000 -0.00027 -0.00760
Os7 0.00000 0.00046 0.01511
Os8 0.00000 -0.00018 0.02353
Os9 0.00000 0.00404 -0.28202
Os10 0.00000 0.00053 -0.00177

Os10 moved by -0.00750 0.01299 0.00000
Pd1 -0.00002 0.00011 -0.00072
Pd2 -0.00010 0.00010 0.00358
Pd3 -0.00002 0.00008 0.00015
Pd4 -0.00003 -0.00005 0.00042
Pd5 -0.00030 0.00027 -0.00001
Pd6 -0.01457 0.02494 -0.00205
Os1 -0.00112 0.00241 -0.00137
Os2 -0.04417 0.07625 -0.00032
Os3 0.00013 -0.00058 -0.00221
Os4 0.00105 -0.00205 0.00280
Os5 -0.00027 0.00089 0.00053
Os6 -0.00002 -0.00031 0.00079
Os7 -0.00093 0.00185 -0.00249
Os8 0.00036 -0.00094 0.00227
Os9 0.00052 -0.00110 0.00053
Os10 0.05948 -0.10186 -0.00188

Os10 moved by 0.00750 -0.01299 0.00000
Pd1 0.00001 0.00019 -0.00072
Pd2 0.00009 -0.00004 0.00352
Pd3 0.00002 -0.00004 0.00022
Pd4 0.00003 -0.00023 0.00038
Pd5 0.00029 -0.00080 -0.00007
Pd6 0.01459 -0.02521 -0.00215
Os1 0.00110 -0.00144 -0.00123
Os2 0.04408 -0.07639 -0.00002
Os3 -0.00043 0.00014 -0.00226
Os4 -0.00104 0.00148 0.00268
Os5 0.00025 -0.00002 0.00066
Os6 0.00003 -0.00020 0.00081
Os7 0.00092 -0.00144 -0.00260
Os8 -0.00035 0.00047 0.00235
Os9 -0.00051 0.00049 0.00051
Os10 -0.05909 0.10302 -0.00208

Os10 moved by 0.00000 0.00067 -0.01498
Pd1 0.00000 0.00037 -0.00138
Pd2 0.00000 0.00011 0.00344
Pd3 0.00000 -0.00012 0.00012
Pd4 0.00000 -0.00035 0.00106
Pd5 0.00000 -0.00020 -0.00311
Pd6 0.00000 0.00105 -0.08326
Os1 0.00000 0.00054 0.00569
Os2 0.00000 0.00435 -0.17911
Os3 0.00000 -0.00019 -0.01797
Os4 0.00000 -0.00053 -0.01563
Os5 0.00000 0.00054 0.00127
Os6 0.00000 -0.00015 0.00319
Os7 0.00000 0.00028 -0.00571
Os8 0.00000 -0.00025 0.00322
Os9 0.00000 -0.00052 -0.00043
Os10 0.00000 -0.00495 0.28860

Os10 moved by 0.00000 -0.00067 0.01498
Pd1 0.00000 -0.00006 -0.00002
Pd2 0.00000 -0.00005 0.00371
Pd3 0.00000 0.00015 0.00022
Pd4 0.00000 0.00006 -0.00032
Pd5 0.00000 -0.00031 0.00319
Pd6 0.00000 -0.00148 0.08233
Os1 0.00000 0.00047 -0.00836
Os2 0.00000 -0.00417 0.16830
Os3 0.00000 -0.00009 0.01311
Os4 0.00000 -0.00007 0.02141
Os5 0.00000 0.00036 0.00012
Os6 0.00000 -0.00037 -0.00147
Os7 0.00000 0.00015 0.00055
Os8 0.00000 -0.00025 0.00134
Os9 0.00000 -0.00011 0.00129
Os10 0.00000 0.00576 -0.28539
```

### The modes' shifts

Each relaxed mode's eigenvector was applied to the two cells' dynamical matrices, which gives its frequency in each to first order and keeps the modes paired. The bulk modulus from the two cells is 7.4742/0.02400 = 311.4 GPa. For the highest mode the slope is (238.46 − 227.78)/7.4742 = 1.43 cm⁻¹ per GPa, and its Grüneisen parameter, the modulus times the slope over the frequency, is 311.4 × 1.43/233.1 = 1.91. An error bar is half the difference between the slopes from squeezing and from stretching, so it holds both the noise and the curvature.

| cm⁻¹ | Symmetry | Squeezed | Stretched | Slope (cm⁻¹ per GPa) | Grüneisen parameter | Kinetic energy and motion |
| --- | --- | --- | --- | --- | --- | --- |
| 23.55 | A′ | 24.58 | 22.56 | 0.27 ± 0.01 | 3.56 | Pd 77%, Os 23% |
| 23.68 | A″ | 24.71 | 22.69 | 0.27 ± 0.01 | 3.56 | Pd 77%, Os 23% |
| 25.31 | A″ | 25.91 | 24.74 | 0.16 ± 0.01 | 1.92 | Os 66%, Pd 34% |
| 25.36 | A′ | 25.95 | 24.79 | 0.16 ± 0.01 | 1.91 | Os 66%, Pd 34% |
| 44.74 | A″ | 46.73 | 42.83 | 0.52 ± 0.01 | 3.63 | Pd 74%, Os 26% |
| 44.88 | A′ | 46.87 | 42.98 | 0.52 ± 0.01 | 3.62 | Pd 74%, Os 26% |
| 49.25 | A″ | 50.47 | 48.08 | 0.32 ± 0.01 | 2.02 | Os 62%, Pd 38% |
| 49.36 | A′ | 50.57 | 48.19 | 0.32 ± 0.01 | 2.01 | Os 61%, Pd 39% |
| 51.45 | A′ | 52.76 | 50.16 | 0.35 ± 0.01 | 2.11 | Os 78%, Pd 22% |
| 57.38 | A′ | 59.39 | 55.43 | 0.53 ± 0.02 | 2.88 | Pd 69%, Os 31% |
| 63.42 | A″ | 66.38 | 60.57 | 0.78 ± 0.01 | 3.81 | Pd 74%, Os 26% |
| 63.56 | A′ | 66.50 | 60.74 | 0.77 ± 0.01 | 3.78 | Pd 75%, Os 25% |
| 69.06 | A″ | 71.02 | 67.18 | 0.51 ± 0.01 | 2.32 | Pd 52%, Os 48% |
| 69.18 | A′ | 71.20 | 67.24 | 0.53 ± 0.01 | 2.39 | Pd 54%, Os 46% |
| 78.43 | A′ | 81.53 | 75.44 | 0.81 ± 0.02 | 3.23 | Pd 69%, Os 31% |
| 78.82 | A″ | 81.99 | 75.77 | 0.83 ± 0.02 | 3.29 | Pd 71%, Os 29% |
| 86.76 | A″ | 89.59 | 84.05 | 0.74 ± 0.01 | 2.66 | Pd 53%, Os 47% |
| 87.13 | A′ | 89.72 | 84.65 | 0.68 ± 0.01 | 2.42 | Os 52%, Pd 48% |
| 89.76 | A″ | 94.05 | 85.67 | 1.12 ± 0.02 | 3.89 | Pd 83%, Os 17% |
| 90.49 | A′ | 94.99 | 86.18 | 1.18 ± 0.02 | 4.06 | Pd 88% |
| 99.99 | A′ | 102.72 | 97.32 | 0.72 ± 0.02 | 2.25 | Os 76%, Pd 24% |
| 104.52 | A″ | 106.23 | 102.84 | 0.45 ± 0.02 | 1.35 | Os 87% |
| 104.62 | A′ | 106.32 | 102.95 | 0.45 ± 0.02 | 1.34 | Os 87% |
| 109.33 | A′ | 113.06 | 105.68 | 0.99 ± 0.03 | 2.81 | Pd 68%, Os 32% |
| 122.24 | A″ | 123.97 | 120.53 | 0.46 ± 0.02 | 1.17 | Os 96% |
| 122.30 | A′ | 124.03 | 120.60 | 0.46 ± 0.02 | 1.17 | Os 96% |
| 142.05 | A′ | 143.76 | 140.36 | 0.46 ± 0.02 | 1.00 | Os 99% |
| 142.08 | A″ | 143.78 | 140.38 | 0.45 ± 0.02 | 1.00 | Os 99% |
| 143.37 | A′ | 147.26 | 139.56 | 1.03 ± 0.03 | 2.24 | Os 76%, Pd 24% |
| 152.33 | A′ | 157.45 | 147.31 | 1.36 ± 0.04 | 2.77 | Pd 61%, Os 39% |
| 157.77 | A″ | 159.59 | 155.96 | 0.49 ± 0.02 | 0.96 | Os 100% |
| 157.84 | A′ | 159.66 | 156.02 | 0.49 ± 0.02 | 0.96 | Os 100% |
| 164.37 | A″ | 166.32 | 162.40 | 0.52 ± 0.02 | 0.99 | Os 100% |
| 164.37 | A′ | 166.33 | 162.40 | 0.52 ± 0.02 | 0.99 | Os 100% |
| 166.76 | A″ | 168.94 | 164.56 | 0.59 ± 0.03 | 1.09 | Os 100% |
| 167.05 | A′ | 169.24 | 164.85 | 0.59 ± 0.03 | 1.10 | Os 100% |
| 173.55 | A′ | 178.57 | 168.62 | 1.33 ± 0.04 | 2.39 | Os 72%, Pd 28% |
| 178.68 | A′ | 182.96 | 174.45 | 1.14 ± 0.04 | 1.98 | Os 87% |
| 190.29 | A′ | 194.83 | 185.79 | 1.21 ± 0.04 | 1.98 | Os 93% |
| 192.82 | A′ | 200.04 | 185.74 | 1.91 ± 0.05 | 3.09 | Pd 63%, Os 37% |
| 207.78 | A′ | 216.81 | 198.94 | 2.39 ± 0.06 | 3.58 | Pd 77%, Os 23% |
| 213.73 | A′ | 219.05 | 208.48 | 1.41 ± 0.04 | 2.06 | Os 85% |
| 221.52 | A′ | 232.06 | 211.19 | 2.79 ± 0.07 | 3.93 | Pd 86% |
| 228.92 | A′ | 233.85 | 224.04 | 1.31 ± 0.04 | 1.79 | Os 93% |
| 233.08 | A′ | 238.46 | 227.78 | 1.43 ± 0.04 | 1.91 | Os 89% |

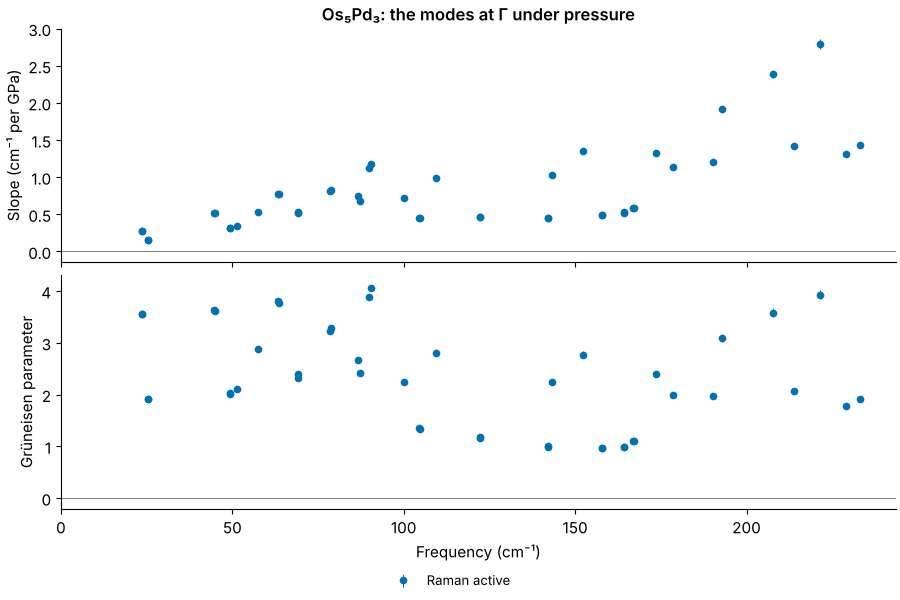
The slope with pressure (top) and the Grüneisen parameter (bottom) of each mode at Γ of polymorph S5 of Os5Pd3. An error bar is half the difference between the slopes from squeezing and from stretching.

The error bars are numerical, and rounded up. They leave out the functional's own error, which is usually the larger, and all effects of temperature.


```
Our DFT code, r²SCAN+rVV10, the stress and forces of a strained cell: 16 atoms (Cm at rest), 16×16×1 k-points, 500 eV, 8 s (median of 12 runs) on one NVIDIA H100 GPU
Our DFT code, r²SCAN+rVV10, the forces in the squeezed cell: 16 atoms (Cm at rest), 15×15×1 k-points, 500 eV, 4 s (median of 65 runs) on one NVIDIA H100 GPU
Our DFT code, r²SCAN+rVV10, the forces in the stretched cell: 16 atoms (Cm at rest), 15×15×1 k-points, 500 eV, 4 s (median of 65 runs) on one NVIDIA H100 GPU
```

## Thermal expansion and heat capacity of polymorph S5

The phonons here are calculated in the learned interatomic potential that was used for the structure search.

A harmonic crystal doesn't expand. A real one does because its frequencies change with strain, so that straining it can lower the phonons' free energy at the cost of some elastic energy. Two routes are taken. The first expands to first order about the static structure, which gives every direction. The second finds the least of the free energy over several volumes, which also gives the bulk modulus against temperature, but it keeps the static shape of the cell at each volume. Neither includes the change of frequency that the phonons' own amplitudes bring.

### Polymorph S5

The structure (R3m, 16 atoms) was taken from DFT and relaxed again in the learned potential, since phonons need a structure at rest in the forces that are used. Its volume went from 14.243 to 14.238 Å³ per atom, a change of 0.0%, and the furthest that an atom moved within the cell was 0.038 Å. The conventional cell is then a = 2.734, b = 2.734 and c = 105.584 Å, with α = 90.0°, β = 90.0° and γ = 120.0°.

The force constants come from moving each of the 16 atoms of the primitive cell by ±0.02 Å along three axes, in a supercell of 3168 atoms whose shortest repeat is 36.7 Å. On a mesh of 24×24×2 wave vectors, which avoids Γ, the frequencies reach 7.21 THz and average 4.84 THz. The lowest is 0.31 THz, so none is imaginary.

The mesh's modes are spread as follows, per atom of the crystal. Each mode is divided among the elements by their shares of its kinetic energy.

| Frequency (THz) | All | Pd | Os |
| --- | --- | --- | --- |
| 0.24 to 0.48 | 0.0007 | 0.0002 | 0.0005 |
| 0.48 to 0.72 | 0.0011 | 0.0003 | 0.0007 |
| 0.72 to 0.96 | 0.0034 | 0.0017 | 0.0016 |
| 0.96 to 1.20 | 0.0046 | 0.0024 | 0.0022 |
| 1.20 to 1.44 | 0.0079 | 0.0046 | 0.0033 |
| 1.44 to 1.68 | 0.0118 | 0.0073 | 0.0046 |
| 1.68 to 1.92 | 0.0167 | 0.0102 | 0.0065 |
| 1.92 to 2.16 | 0.0214 | 0.0137 | 0.0077 |
| 2.16 to 2.40 | 0.0282 | 0.0173 | 0.0109 |
| 2.40 to 2.64 | 0.0357 | 0.0223 | 0.0134 |
| 2.64 to 2.89 | 0.0481 | 0.0294 | 0.0187 |
| 2.89 to 3.13 | 0.0650 | 0.0407 | 0.0243 |
| 3.13 to 3.37 | 0.0993 | 0.0524 | 0.0469 |
| 3.37 to 3.61 | 0.1476 | 0.0722 | 0.0754 |
| 3.61 to 3.85 | 0.1666 | 0.0710 | 0.0956 |
| 3.85 to 4.09 | 0.2035 | 0.0796 | 0.1239 |
| 4.09 to 4.33 | 0.2017 | 0.0721 | 0.1296 |
| 4.33 to 4.57 | 0.1836 | 0.0647 | 0.1189 |
| 4.57 to 4.81 | 0.1895 | 0.0597 | 0.1298 |
| 4.81 to 5.05 | 0.1793 | 0.0503 | 0.1289 |
| 5.05 to 5.29 | 0.1837 | 0.0515 | 0.1322 |
| 5.29 to 5.53 | 0.2031 | 0.0534 | 0.1497 |
| 5.53 to 5.77 | 0.1763 | 0.0370 | 0.1393 |
| 5.77 to 6.01 | 0.1595 | 0.0435 | 0.1160 |
| 6.01 to 6.25 | 0.1758 | 0.0785 | 0.0973 |
| 6.25 to 6.49 | 0.2397 | 0.0870 | 0.1526 |
| 6.49 to 6.73 | 0.1959 | 0.0613 | 0.1346 |
| 6.73 to 6.97 | 0.0409 | 0.0312 | 0.0097 |
| 6.97 to 7.21 | 0.0098 | 0.0094 | 0.0003 |

#### Heat capacity and entropy

With x = hν/kT, a mode adds k·x²eˣ/(eˣ − 1)² to the heat capacity, k[x/(eˣ − 1) − ln(1 − e⁻ˣ)] to the entropy, and hν/2 + kT ln(1 − e⁻ˣ) to the free energy. These are averaged over the mesh, and given per atom. The mean square frequency is 24.97 THz², which corresponds to a Debye temperature of (h/k)·√(5⟨ν²⟩/3) = 310 K.

| T (K) | Free energy (meV) | Energy (meV) | Entropy (k) | Cv (k) | Cv (J/(g K)) |
| --- | --- | --- | --- | --- | --- |
| 0 | 30.04 | 30.04 | 0.0000 | 0.0000 | 0.0000 |
| 30 | 30.01 | 30.15 | 0.0532 | 0.1856 | 0.0097 |
| 40 | 29.93 | 30.41 | 0.1390 | 0.4372 | 0.0229 |
| 50 | 29.76 | 30.92 | 0.2690 | 0.7436 | 0.0389 |
| 75 | 28.73 | 33.32 | 0.7116 | 1.4558 | 0.0762 |
| 100 | 26.66 | 37.03 | 1.2024 | 1.9431 | 0.1017 |
| 125 | 23.56 | 41.57 | 1.6717 | 2.2507 | 0.1178 |
| 150 | 19.49 | 46.64 | 2.1007 | 2.4478 | 0.1282 |
| 200 | 8.79 | 57.73 | 2.8392 | 2.6696 | 0.1398 |
| 250 | −4.79 | 69.50 | 3.4483 | 2.7822 | 0.1457 |
| 300 | −20.78 | 81.63 | 3.9617 | 2.8462 | 0.1490 |
| 350 | −38.83 | 93.99 | 4.4036 | 2.8859 | 0.1511 |
| 400 | −58.65 | 106.48 | 4.7908 | 2.9121 | 0.1525 |
| 450 | −80.05 | 119.07 | 5.1349 | 2.9302 | 0.1534 |
| 500 | −102.85 | 131.73 | 5.4443 | 2.9433 | 0.1541 |
| 600 | −152.16 | 157.17 | 5.9826 | 2.9604 | 0.1550 |
| 700 | −205.73 | 182.73 | 6.4398 | 2.9709 | 0.1555 |
| 800 | −262.97 | 208.36 | 6.8370 | 2.9777 | 0.1559 |
| 900 | −323.43 | 234.04 | 7.1880 | 2.9823 | 0.1561 |
| 1000 | −386.75 | 259.76 | 7.5024 | 2.9857 | 0.1563 |

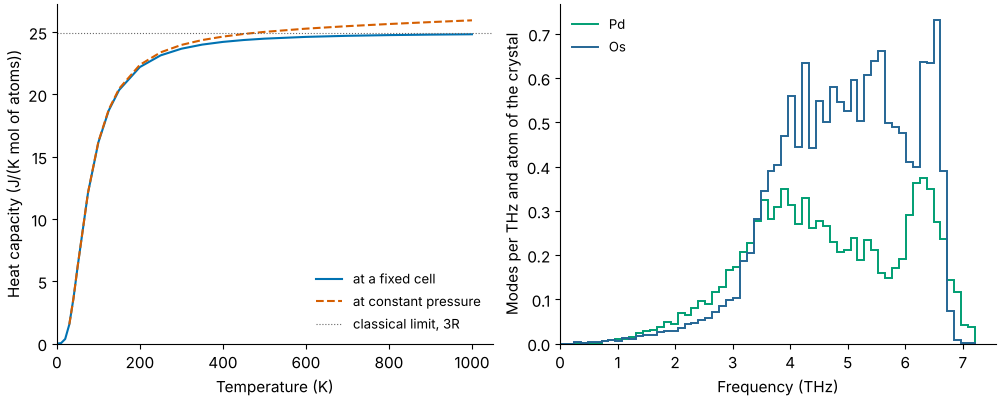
The lattice's heat capacity in S5 (left), and the density of the phonons from which it comes, divided among the elements by their shares of each mode's kinetic energy (right).

#### Stiffness

The cell was strained by ±0.6% in each of the six Voigt directions, with shears as engineering strains, and its atoms were relaxed each time. x, y and z are the Cartesian axes in which the conventional cell's unit vectors are a = (1.000, 0.000, 0.000), b = (−0.500, 0.866, 0.000), c = (0.000, 0.000, 1.000). Stresses are in GPa, and positive in tension.

| Strain | xx | yy | zz | yz | xz | xy | Energy (meV/atom) | Largest shift (Å) |
| --- | --- | --- | --- | --- | --- | --- | --- | --- |
| +xx | 3.333 | 1.184 | 0.942 | −0.038 | 0.000 | 0.000 | 0.898 | 0.013 |
| −xx | −3.552 | −1.223 | −0.965 | 0.041 | 0.000 | 0.000 | 0.937 | 0.013 |
| +yy | 1.168 | 3.350 | 0.942 | 0.039 | 0.000 | 0.000 | 0.901 | 0.013 |
| −yy | −1.241 | −3.534 | −0.965 | −0.040 | 0.000 | 0.000 | 0.934 | 0.013 |
| +zz | 0.922 | 0.922 | 2.983 | 0.000 | 0.000 | 0.000 | 0.804 | 0.024 |
| −zz | −0.986 | −0.986 | −3.181 | 0.000 | 0.000 | 0.000 | 0.839 | 0.023 |
| +yz | −0.047 | 0.039 | −0.025 | 0.546 | 0.000 | 0.000 | 0.146 | 0.041 |
| −yz | 0.032 | −0.040 | −0.026 | −0.552 | 0.000 | 0.000 | 0.147 | 0.041 |
| +xz | −0.001 | −0.007 | −0.025 | 0.003 | 0.549 | −0.040 | 0.147 | 0.041 |
| −xz | −0.001 | −0.007 | −0.025 | 0.003 | −0.549 | 0.040 | 0.147 | 0.041 |
| +xy | −0.008 | −0.025 | 0.002 | 0.000 | −0.040 | 1.118 | 0.298 | 0.013 |
| −xy | −0.008 | −0.026 | 0.001 | −0.001 | 0.040 | −1.118 | 0.298 | 0.013 |

Each column of the stiffness is the difference between two such stresses over 0.012. So C₁₁ = (3.333 − (−3.552))/0.012 = 573.7 GPa. Making the matrix symmetric and giving it the relaxed structure's symmetry changes no entry by more than 0.2 GPa.

| C (GPa) | xx | yy | zz | yz | xz | xy |
| --- | --- | --- | --- | --- | --- | --- |
| xx | 573.6 | 200.7 | 158.9 | −6.6 | 0.0 | 0.0 |
| yy | 200.7 | 573.6 | 158.9 | 6.6 | 0.0 | 0.0 |
| zz | 158.9 | 158.9 | 513.7 | 0.0 | 0.0 | 0.0 |
| yz | −6.6 | 6.6 | 0.0 | 91.5 | 0.0 | 0.0 |
| xz | 0.0 | 0.0 | 0.0 | 0.0 | 91.5 | −6.6 |
| xy | 0.0 | 0.0 | 0.0 | 0.0 | −6.6 | 186.5 |

Its least eigenvalue is 91.0 GPa, so it resists every strain. Its inverse is the compliance S, and one over the sum of S's upper left nine entries is the static bulk modulus under even pressure, 297.8 GPa.

#### Grüneisen parameters

The force constants were calculated again in each of the twelve strained cells. A mode with eigenvector e and angular frequency ω then has γᵢ = −⟨e|∂D/∂εᵢ|e⟩/(2ω²) = −∂ln ω/∂εᵢ, where D is the dynamical matrix, and its volume parameter is the mean of γ along x, y and z. The optical modes at Γ are these. Each tensor is given the relaxed structure's symmetry, since a supercell can have less. Modes within 0.005 THz share their mean.

| Mode | THz | Mostly | γ xx | γ yy | γ zz | γ volume |
| --- | --- | --- | --- | --- | --- | --- |
| 4 | 0.74 | Pd 70% | 1.04 | 1.04 | 5.82 | 2.64 |
| 5 | 0.74 | Pd 69% | 1.04 | 1.04 | 5.82 | 2.64 |
| 6 | 0.76 | Os 62% | 0.83 | 0.83 | 3.95 | 1.87 |
| 7 | 0.76 | Os 65% | 0.83 | 0.83 | 3.95 | 1.87 |
| 8 | 1.41 | Pd 71% | 0.94 | 0.94 | 6.55 | 2.81 |
| 9 | 1.41 | Pd 71% | 0.94 | 0.94 | 6.55 | 2.81 |
| 10 | 1.49 | Os 65% | 0.82 | 0.82 | 3.82 | 1.82 |
| 11 | 1.49 | Os 65% | 0.82 | 0.82 | 3.82 | 1.82 |
| 12 | 1.51 | Os 79% | 1.13 | 1.13 | 3.91 | 2.05 |
| 13 | 1.70 | Pd 67% | 1.21 | 1.21 | 4.85 | 2.43 |
| 14 | 2.03 | Pd 75% | 0.98 | 0.98 | 6.76 | 2.91 |
| 15 | 2.03 | Pd 75% | 0.98 | 0.98 | 6.76 | 2.91 |
| 16 | 2.14 | Os 53% | 0.83 | 0.83 | 4.19 | 1.95 |
| 17 | 2.14 | Os 53% | 0.83 | 0.83 | 4.19 | 1.95 |
| 18 | 2.50 | Pd 73% | 1.09 | 1.09 | 6.12 | 2.77 |
| 19 | 2.50 | Pd 73% | 1.09 | 1.09 | 6.12 | 2.77 |
| 20 | 2.68 | Os 51% | 0.95 | 0.95 | 4.37 | 2.09 |
| 21 | 2.68 | Os 51% | 0.95 | 0.95 | 4.37 | 2.09 |
| 22 | 2.89 | Pd 92% | 0.99 | 0.99 | 8.04 | 3.34 |
| 23 | 2.89 | Pd 92% | 0.99 | 0.99 | 8.04 | 3.34 |
| 24 | 2.94 | Os 76% | 1.14 | 1.14 | 4.06 | 2.11 |
| 25 | 3.13 | Os 81% | 0.82 | 0.82 | 2.74 | 1.46 |
| 26 | 3.13 | Os 81% | 0.82 | 0.82 | 2.74 | 1.46 |
| 27 | 3.25 | Pd 63% | 1.25 | 1.25 | 4.66 | 2.38 |
| 28 | 3.64 | Os 95% | 0.74 | 0.74 | 2.07 | 1.18 |
| 29 | 3.64 | Os 95% | 0.74 | 0.74 | 2.07 | 1.18 |
| 30 | 4.19 | Os 99% | 0.69 | 0.69 | 1.77 | 1.05 |
| 31 | 4.19 | Os 99% | 0.69 | 0.69 | 1.77 | 1.05 |
| 32 | 4.22 | Os 73% | 1.15 | 1.15 | 4.08 | 2.13 |
| 33 | 4.53 | Pd 51% | 1.24 | 1.24 | 4.35 | 2.27 |
| 34 | 4.62 | Os 99% | 0.70 | 0.70 | 1.69 | 1.03 |
| 35 | 4.62 | Os 99% | 0.70 | 0.70 | 1.69 | 1.03 |
| 36 | 4.80 | Os 100% | 0.68 | 0.68 | 1.80 | 1.05 |
| 37 | 4.81 | Os 100% | 0.68 | 0.68 | 1.80 | 1.05 |
| 38 | 4.96 | Os 100% | 0.65 | 0.65 | 1.86 | 1.05 |
| 39 | 4.96 | Os 100% | 0.65 | 0.65 | 1.86 | 1.05 |
| 40 | 5.18 | Os 64% | 1.22 | 1.22 | 4.41 | 2.29 |
| 41 | 5.31 | Os 87% | 0.82 | 0.82 | 3.60 | 1.75 |
| 42 | 5.70 | Os 94% | 0.76 | 0.76 | 3.78 | 1.77 |
| 43 | 5.81 | Pd 58% | 1.36 | 1.36 | 5.10 | 2.61 |
| 44 | 6.29 | Pd 55% | 1.42 | 1.42 | 5.20 | 2.68 |
| 45 | 6.33 | Os 75% | 1.05 | 1.05 | 4.17 | 2.09 |
| 46 | 6.69 | Os 85% | 1.01 | 1.01 | 3.81 | 1.94 |
| 47 | 6.71 | Pd 58% | 1.51 | 1.51 | 5.30 | 2.77 |
| 48 | 6.89 | Pd 55% | 1.47 | 1.47 | 5.11 | 2.68 |

Over the whole mesh, with the branches numbered by frequency at each wave vector:

| Branch | Range (THz) | Mean γ | Its standard deviation | Heat capacity at 300 K (k) | Mostly |
| --- | --- | --- | --- | --- | --- |
| 1 | 0.31 to 3.87 | 2.68 | 0.37 | 0.983 | Pd 85% |
| 2 | 0.34 to 3.96 | 2.47 | 0.36 | 0.980 | Pd 70% |
| 3 | 0.54 to 4.02 | 2.31 | 0.33 | 0.978 | Pd 61% |
| 4 | 0.63 to 4.06 | 2.23 | 0.38 | 0.977 | Pd 52% |
| 5 | 0.74 to 4.19 | 2.19 | 0.28 | 0.976 | Os 55% |
| 6 | 0.92 to 4.28 | 2.16 | 0.19 | 0.975 | Os 58% |
| 7 | 0.98 to 4.35 | 2.18 | 0.22 | 0.974 | Os 61% |
| 8 | 1.25 to 4.40 | 2.07 | 0.25 | 0.973 | Os 66% |
| 9 | 1.32 to 4.50 | 2.10 | 0.22 | 0.972 | Os 66% |
| 10 | 1.37 to 4.62 | 2.02 | 0.23 | 0.971 | Os 69% |
| 11 | 1.60 to 4.66 | 2.05 | 0.22 | 0.969 | Os 69% |
| 12 | 1.63 to 4.76 | 2.12 | 0.26 | 0.968 | Os 59% |
| 13 | 1.96 to 4.79 | 2.13 | 0.24 | 0.967 | Os 58% |
| 14 | 1.98 to 4.84 | 2.21 | 0.22 | 0.966 | Os 55% |
| 15 | 2.01 to 4.88 | 2.20 | 0.24 | 0.965 | Os 56% |
| 16 | 2.22 to 4.95 | 2.22 | 0.24 | 0.964 | Os 57% |
| 17 | 2.24 to 4.97 | 2.14 | 0.24 | 0.963 | Os 61% |
| 18 | 2.47 to 5.15 | 2.17 | 0.24 | 0.961 | Os 62% |
| 19 | 2.49 to 5.16 | 2.23 | 0.20 | 0.960 | Os 56% |
| 20 | 2.71 to 5.25 | 2.10 | 0.28 | 0.958 | Os 68% |
| 21 | 2.72 to 5.33 | 2.17 | 0.29 | 0.957 | Os 60% |
| 22 | 2.75 to 5.36 | 2.19 | 0.26 | 0.955 | Os 63% |
| 23 | 2.89 to 5.38 | 2.14 | 0.32 | 0.954 | Os 67% |
| 24 | 2.90 to 5.50 | 2.24 | 0.34 | 0.952 | Os 62% |
| 25 | 3.15 to 5.52 | 2.26 | 0.36 | 0.951 | Os 60% |
| 26 | 3.16 to 5.56 | 2.09 | 0.31 | 0.949 | Os 72% |
| 27 | 3.46 to 5.58 | 2.03 | 0.31 | 0.947 | Os 73% |
| 28 | 3.65 to 5.75 | 2.06 | 0.43 | 0.946 | Os 70% |
| 29 | 3.66 to 5.79 | 2.09 | 0.41 | 0.944 | Os 71% |
| 30 | 4.06 to 5.82 | 2.03 | 0.39 | 0.942 | Os 75% |
| 31 | 4.20 to 5.83 | 1.92 | 0.41 | 0.941 | Os 77% |
| 32 | 4.21 to 5.90 | 1.86 | 0.24 | 0.939 | Os 83% |
| 33 | 4.63 to 5.92 | 1.79 | 0.27 | 0.937 | Os 85% |
| 34 | 4.63 to 5.96 | 1.84 | 0.35 | 0.935 | Os 81% |
| 35 | 4.68 to 6.02 | 1.99 | 0.35 | 0.933 | Os 76% |
| 36 | 4.81 to 6.12 | 2.03 | 0.41 | 0.931 | Os 73% |
| 37 | 4.82 to 6.22 | 1.98 | 0.44 | 0.929 | Os 74% |
| 38 | 4.96 to 6.32 | 2.07 | 0.42 | 0.927 | Os 68% |
| 39 | 4.97 to 6.37 | 2.14 | 0.39 | 0.925 | Os 66% |
| 40 | 5.08 to 6.48 | 2.37 | 0.38 | 0.924 | Pd 50% |
| 41 | 5.38 to 6.54 | 2.36 | 0.33 | 0.922 | Os 54% |
| 42 | 5.66 to 6.57 | 2.33 | 0.40 | 0.920 | Os 56% |
| 43 | 5.87 to 6.62 | 2.23 | 0.29 | 0.918 | Os 62% |
| 44 | 6.18 to 6.67 | 2.22 | 0.32 | 0.916 | Os 61% |
| 45 | 6.35 to 6.72 | 2.03 | 0.30 | 0.914 | Os 75% |
| 46 | 6.38 to 6.96 | 2.11 | 0.34 | 0.912 | Os 63% |
| 47 | 6.42 to 6.98 | 2.19 | 0.49 | 0.911 | Os 64% |
| 48 | 6.54 to 7.21 | 2.17 | 0.33 | 0.908 | Os 51% |

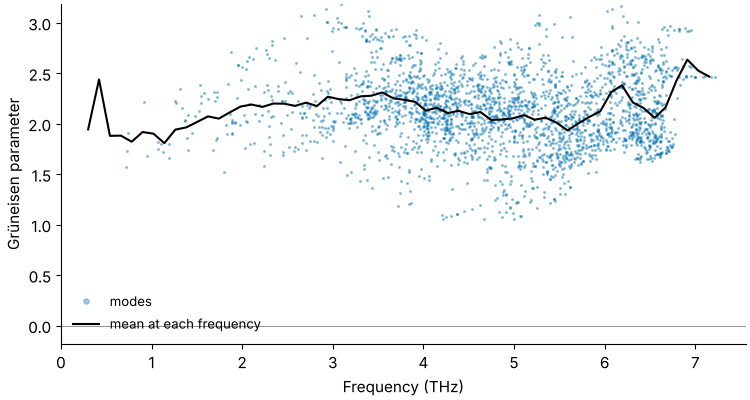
The volume Grüneisen parameters of 2,500 modes of S5 picked at random from the mesh, of which 9 lie outside the plot. A positive one softens as the crystal swells. Modes with a negative one hold 0.0% of the heat capacity at 300 K.

#### Expansion to first order

Warming at a fixed cell builds up a thermal pressure, positive in compression, whose slope with temperature is Σ c·γᵢ/V over the modes, where c is a mode's heat capacity. Letting the cell yield turns that into α = S·Σ c·γ/V. At 300 K, Cv = 2.8462 k per atom and V = 14.238 Å³ per atom, so Cv/V = 2.7599 MPa/K.

| Direction | γ, weighted by heat capacity | Thermal pressure's slope (MPa/K) | α (10⁻⁶/K) |
| --- | --- | --- | --- |
| xx | 2.103 | 5.805 | 5.78 |
| yy | 2.103 | 5.805 | 5.78 |
| zz | 2.226 | 6.144 | 8.39 |
| yz | 0.000 | 0.000 | 0.00 |
| xz | 0.000 | 0.000 | 0.00 |
| xy | 0.000 | 0.000 | 0.00 |

The first three add up to a volume coefficient of 19.9×10⁻⁶/K, and the shears are engineering strains. The tensor's principal values are 5.8, 5.8, 8.4×10⁻⁶/K. Zero-point motion alone swells the static cell by 0.24% in volume. The heat capacity at constant pressure adds T·V·α·C·α, which is 0.0367 k per atom at 300 K.

| T (K) | γ = αBV/Cv | α along a (10⁻⁶/K) | along b | along c | α volume | Volume over the static one (%) | Cp (J/(K mol of atoms)) |
| --- | --- | --- | --- | --- | --- | --- | --- |
| 30 | 2.165 | 0.39 | 0.39 | 0.54 | 1.31 | 0.245 | 1.544 |
| 40 | 2.163 | 0.93 | 0.93 | 1.23 | 3.08 | 0.247 | 3.636 |
| 50 | 2.158 | 1.57 | 1.57 | 2.08 | 5.23 | 0.251 | 6.186 |
| 75 | 2.153 | 3.03 | 3.03 | 4.14 | 10.20 | 0.271 | 12.124 |
| 100 | 2.151 | 4.00 | 4.00 | 5.61 | 13.61 | 0.301 | 16.203 |
| 125 | 2.151 | 4.61 | 4.61 | 6.54 | 15.76 | 0.338 | 18.793 |
| 150 | 2.151 | 5.00 | 5.00 | 7.15 | 17.14 | 0.379 | 20.465 |
| 200 | 2.151 | 5.43 | 5.43 | 7.84 | 18.70 | 0.469 | 22.375 |
| 250 | 2.151 | 5.65 | 5.65 | 8.19 | 19.49 | 0.565 | 23.375 |
| 300 | 2.151 | 5.78 | 5.78 | 8.39 | 19.94 | 0.664 | 23.970 |
| 350 | 2.151 | 5.85 | 5.85 | 8.51 | 20.21 | 0.764 | 24.360 |
| 400 | 2.151 | 5.90 | 5.90 | 8.59 | 20.40 | 0.866 | 24.638 |
| 450 | 2.151 | 5.94 | 5.94 | 8.65 | 20.53 | 0.968 | 24.848 |
| 500 | 2.151 | 5.96 | 5.96 | 8.69 | 20.62 | 1.071 | 25.015 |
| 600 | 2.151 | 6.00 | 6.00 | 8.74 | 20.74 | 1.278 | 25.275 |
| 700 | 2.151 | 6.02 | 6.02 | 8.78 | 20.81 | 1.485 | 25.477 |
| 800 | 2.151 | 6.03 | 6.03 | 8.80 | 20.86 | 1.694 | 25.648 |
| 900 | 2.151 | 6.04 | 6.04 | 8.81 | 20.89 | 1.903 | 25.801 |
| 1000 | 2.151 | 6.05 | 6.05 | 8.82 | 20.91 | 2.112 | 25.943 |

Under 30 K the mesh is too coarse for the few modes that count.

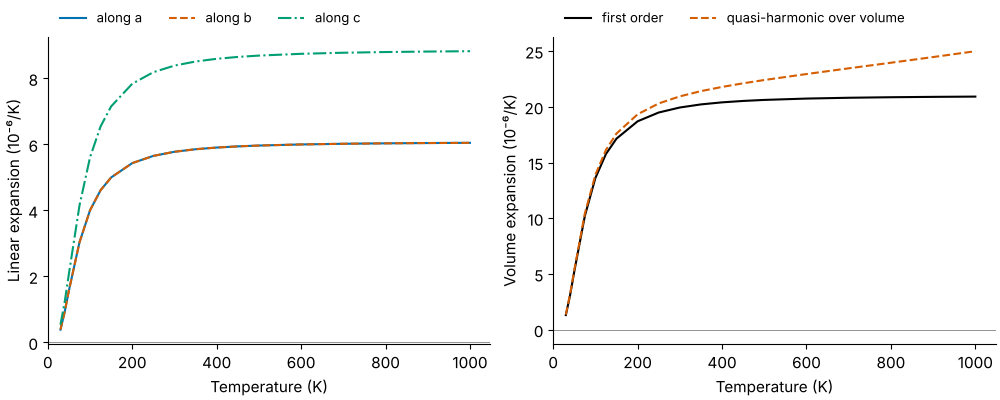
The coefficients of thermal expansion of S5, along the conventional cell's axes to first order (left) and of its volume (right). The quasi-harmonic curve ends where its least free energy leaves the volumes in the fit, or at 1,000 K.

#### The quasi-harmonic approximation over volume

At each of these volumes the cell's shape and the atoms were relaxed in the static potential, and the phonons were calculated again. Energies are in meV per atom, the static one being measured from the static minimum.

| Change (%) | Volume (Å³/atom) | Static energy | Static pressure (GPa) | Lowest mode (THz) | Mean (THz) | Phonons' free energy at 0 K | 300 K | 600 K | 900 K | In the fit |
| --- | --- | --- | --- | --- | --- | --- | --- | --- | --- | --- |
| −3.5 | 13.740 | 17.56 | 11.741 | 0.33 | 5.220 | 32.38 | −14.68 | −140.45 | −306.00 | yes |
| −2.0 | 13.953 | 5.54 | 6.376 | 0.32 | 5.056 | 31.36 | −17.28 | −145.43 | −313.41 | yes |
| −1.0 | 14.096 | 1.35 | 3.081 | 0.32 | 4.949 | 30.70 | −19.03 | −148.78 | −318.40 | yes |
| 0.0 | 14.238 | 0.00 | 0.000 | 0.31 | 4.843 | 30.04 | −20.78 | −152.16 | −323.43 | yes |
| 1.0 | 14.380 | 1.29 | −2.877 | 0.30 | 4.740 | 29.40 | −22.54 | −155.54 | −328.48 | yes |
| 2.0 | 14.523 | 5.06 | −5.561 | 0.30 | 4.639 | 28.78 | −24.30 | −158.94 | −333.54 | yes |
| 3.5 | 14.736 | 14.97 | −9.246 | 0.29 | 4.492 | 27.86 | −26.96 | −164.08 | −341.19 | yes |
| 5.0 | 14.950 | 29.53 | −12.543 | 0.29 | 4.349 | 26.98 | −29.62 | −169.25 | −348.91 | yes |
| 7.0 | 15.235 | 55.33 | −16.376 | 0.27 | 4.166 | 25.84 | −33.22 | −176.25 | −359.35 | yes |
| 9.5 | 15.591 | 96.24 | −20.299 | 0.25 | 3.950 | 24.50 | −37.84 | −185.26 | −372.81 | yes |

The static energy is fitted by a third-order Birch–Murnaghan curve, which gives the calculated pressures within 0.11 GPa, and the phonons' free energy by a parabola, which misses it at 300 K by at most 0.030 meV per atom. Their sum F is least at the equilibrium volume. There B = V·∂²F/∂V², α = (∂s/∂V)/B with s the entropy, and Cp = Cv + T·V·B·α².

| T (K) | Volume (Å³/atom) | B (GPa) | α volume (10⁻⁶/K) | The same to first order | Cp (J/(K mol of atoms)) |
| --- | --- | --- | --- | --- | --- |
| 0 | 14.2719 | 295.0 | 0.0 | 0.0 | 0.000 |
| 50 | 14.2728 | 294.7 | 5.4 | 5.2 | 6.258 |
| 75 | 14.2756 | 294.0 | 10.4 | 10.2 | 12.216 |
| 100 | 14.2803 | 293.1 | 13.9 | 13.6 | 16.289 |
| 125 | 14.2853 | 292.2 | 16.1 | 15.8 | 18.868 |
| 150 | 14.2918 | 291.1 | 17.6 | 17.1 | 20.533 |
| 200 | 14.3048 | 289.0 | 19.3 | 18.7 | 22.433 |
| 250 | 14.3191 | 286.9 | 20.3 | 19.5 | 23.428 |
| 300 | 14.3339 | 284.7 | 20.9 | 19.9 | 24.023 |
| 350 | 14.3492 | 282.5 | 21.4 | 20.2 | 24.416 |
| 400 | 14.3645 | 280.3 | 21.8 | 20.4 | 24.699 |
| 450 | 14.3802 | 278.1 | 22.1 | 20.5 | 24.917 |
| 500 | 14.3964 | 275.9 | 22.4 | 20.6 | 25.094 |
| 600 | 14.4288 | 271.4 | 22.9 | 20.7 | 25.377 |
| 700 | 14.4626 | 266.9 | 23.5 | 20.8 | 25.612 |
| 800 | 14.4968 | 262.3 | 24.0 | 20.9 | 25.823 |
| 900 | 14.5320 | 257.7 | 24.5 | 20.9 | 26.024 |
| 1000 | 14.5681 | 253.1 | 25.0 | 20.9 | 26.222 |

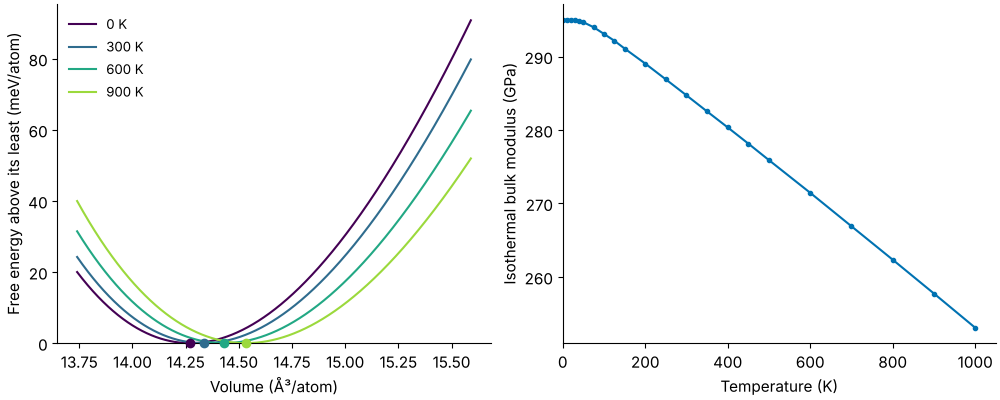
The fitted quasi-harmonic free energy of S5 against volume, each curve measured from its own lowest value, with a dot on each minimum that lies inside the range (left). The bulk modulus is the curvature at the minimum (right).

#### Error bars

The first-order calculation was repeated with a supercell of 1760 atoms, a mesh of 18×18×2 and strains of ±1.0%. Its lowest mode is 0.39 THz. At 300 K the two runs give the following.

| Run | α along a (10⁻⁶/K) | along b | along c | α volume | γ = αBV/Cv | Static B (GPa) | Cp (J/(K mol of atoms)) | Entropy (J/(K mol of atoms)) |
| --- | --- | --- | --- | --- | --- | --- | --- | --- |
| Main | 5.78 | 5.78 | 8.39 | 19.94 | 2.15 | 297.82 | 23.97 | 32.94 |
| Repeated | 5.77 | 5.77 | 8.38 | 19.92 | 2.15 | 297.99 | 23.97 | 32.94 |

The fit over volume was repeated without an outer volume.

| Fit | B (GPa) | α volume (10⁻⁶/K) |
| --- | --- | --- |
| All volumes | 284.72 | 20.94 |
| Without the smallest | 285.72 | 20.83 |
| Without the largest | 284.73 | 20.94 |

| Value | Source | Arithmetic | Change |
| --- | --- | --- | --- |
| Volume expansion, first order (10⁻⁶/K) | supercell, mesh and strain | 19.92 − 19.94 | −0.02 |
| Volume expansion, first order (10⁻⁶/K) | the two theories | 20.94 − 19.94 | 1.00 |
| Volume expansion, quasi-harmonic over volume (10⁻⁶/K) | the two theories | 19.94 − 20.94 | −1.00 |
| Volume expansion, quasi-harmonic over volume (10⁻⁶/K) | the fit's range | 20.83 − 20.94 | −0.11 |
| Grüneisen parameter, αBV/Cv | supercell, mesh and strain | 2.15 − 2.15 | 0.00 |
| Grüneisen parameter, αBV/Cv | the two theories | 1.00 × 0.1079, which is BV/Cv in 10⁶ K | 0.11 |
| Cp (J/(K mol of atoms)) | supercell, mesh and strain | 23.97 − 23.97 | 0.00 |
| Cp (J/(K mol of atoms)) | the expansion's bar | 2 × 1.00/19.94 × 0.30, which is Cp − Cv | 0.03 |
| Vibrational entropy (J/(K mol of atoms)) | supercell, mesh and strain | 32.94 − 32.94 | 0.00 |
| Static bulk modulus (GPa) | supercell, mesh and strain | 297.99 − 297.82 | 0.17 |
| Bulk modulus, quasi-harmonic over volume (GPa) | the fit's range | 285.72 − 284.72 | 1.00 |

A value's bar is the root of the sum of the squares of its changes, and at least one in the last place that is printed.

### The polymorph's values

| At 300 K | Value | Error bar | The bar covers |
| --- | --- | --- | --- |
| Volume expansion, first order (10⁻⁶/K) | 19.9 | ±1.0 | supercell, mesh and strain; the two theories |
| Volume expansion, quasi-harmonic over volume (10⁻⁶/K) | 20.9 | ±1.0 | the two theories; the fit's range |
| Grüneisen parameter, αBV/Cv | 2.15 | ±0.11 | supercell, mesh and strain; the two theories |
| Cp (J/(K mol of atoms)) | 23.97 | ±0.03 | supercell, mesh and strain; the expansion's bar |
| Vibrational entropy (J/(K mol of atoms)) | 32.94 | ±0.01 | supercell, mesh and strain |
| Static bulk modulus (GPa) | 297.8 | ±0.2 | supercell, mesh and strain |
| Bulk modulus, quasi-harmonic over volume (GPa) | 284.7 | ±1.0 | the fit's range |
| Cp (J/(g K)) | 0.151 | ±0.001 | supercell, mesh and strain; the expansion's bar |
| Debye temperature of the hot limit, from the mean square frequency (K) | 310 | not calculated | nothing |

The linear expansion of S5 at 300 K, to first order and in 10⁻⁶/K, is:

| Run | Along a | Along b | Along c | Least principal value | Middle | Greatest |
| --- | --- | --- | --- | --- | --- | --- |
| Main | 5.8 | 5.8 | 8.4 | 5.8 | 5.8 | 8.4 |
| Repeated with other settings | 5.8 | 5.8 | 8.4 | 5.8 | 5.8 | 8.4 |

No bar covers anharmonicity beyond the quasi-harmonic level or the functional's error. Values above room temperature assume that the phase survives. The electrons' heat capacity is left out.

## Thermal conductivity of the lattice of polymorph S5

The phonons here are calculated in the learned interatomic potential that was used for the structure search.

Phonons carry heat in two ways. Each mode travels as a particle until it is scattered, which gives κ = Σ c·v·v·τ/V from its heat capacity c, group velocity v and lifetime τ. Where branches lie closer together than their widths, heat also passes between them like a wave. That second part, the coherence, comes from the terms of the Green–Kubo formula that join two different branches at one wave vector, each weighted by a Lorentzian of their difference in frequency with the sum of their widths. It is negligible in simple crystals, but its share grows with temperature, and it can dominate in large or soft cells. Both need the modes' widths, and so the cubic part of the energy.

### Polymorph S5

The structure (16 atoms in the primitive cell) is at rest in the potential, and its harmonic constants come from a supercell of 3168 atoms.

#### How anharmonic it is

Six supercells were drawn at each temperature from the harmonic phonons' own distribution of displacements, with zero-point motion and without modes under 0.3 THz. The measure is the rms of the force that the harmonic constants miss, over the rms of the whole force. The test's supercell is smaller than the phonons', and has harmonic constants of its own. Perturbation theory is taken here to be rough where that passes 0.4.

| T (K) | All atoms | Pd | Os |
| --- | --- | --- | --- |
| 100 | 0.087 | 0.106 | 0.081 |
| 300 | 0.137 | 0.173 | 0.124 |
| 600 | 0.201 | 0.259 | 0.176 |

#### Third-order force constants

Each atom of the primitive cell was moved by ±0.03 Å along each axis, together with each atom within 5.21 Å of it, in a supercell of 336 atoms. That took 26,928 supercells. From the force F on a third atom, Φ = −[F(+,+) − F(+,−) − F(−,+) + F(−,−)]/(4h²), where h is the step. The constants were kept for the 17,788 ordered sets of three atoms, the first in the primitive cell, that all lie within that range of one another. They should not depend on the order of the three, and averaging over the orders changed them by 0.88%. They should also sum to zero over any one atom, since moving the whole crystal costs nothing. The cut-off breaks that rule slightly, and restoring it changed them by 2.97%.

#### Widths

A mode decays into two others, or merges with one, at a rate given by the golden rule, and its width is that rate over 2π. The sum runs over a mesh of 768 wave vectors, of which 81 are distinct, with tetrahedra for the conservation of energy. Natural isotopes add a width that doesn't depend on temperature. Widths here are full widths in THz, and a lifetime is τ = 1/(2π × width). These are the optical modes at Γ. The rule fails for a mode that is wider than its frequency, and overstates the isotopes' width in a flat branch. Modes within 0.005 THz, as those are that symmetry makes equal, share their mean width.

| Mode | THz | Width at 100 K | 300 K | 600 K | From isotopes | Lifetime at 300 K (ps) |
| --- | --- | --- | --- | --- | --- | --- |
| 4 | 0.74 | 0.0015 | 0.0058 | 0.0120 | 0.0000 | 27.4 |
| 5 | 0.74 | 0.0015 | 0.0058 | 0.0120 | 0.0000 | 27.4 |
| 6 | 0.76 | 0.0009 | 0.0039 | 0.0080 | 0.0000 | 41.2 |
| 7 | 0.76 | 0.0009 | 0.0039 | 0.0080 | 0.0000 | 41.2 |
| 8 | 1.41 | 0.0036 | 0.0148 | 0.0305 | 0.0000 | 10.8 |
| 9 | 1.41 | 0.0036 | 0.0148 | 0.0305 | 0.0000 | 10.8 |
| 10 | 1.49 | 0.0025 | 0.0104 | 0.0215 | 0.0000 | 15.3 |
| 11 | 1.49 | 0.0025 | 0.0104 | 0.0215 | 0.0000 | 15.3 |
| 12 | 1.51 | 0.0014 | 0.0060 | 0.0125 | 0.0000 | 26.4 |
| 13 | 1.70 | 0.0018 | 0.0080 | 0.0166 | 0.0000 | 19.9 |
| 14 | 2.03 | 0.0061 | 0.0252 | 0.0519 | 0.0001 | 6.30 |
| 15 | 2.03 | 0.0061 | 0.0252 | 0.0519 | 0.0001 | 6.30 |
| 16 | 2.14 | 0.0042 | 0.0175 | 0.0361 | 0.0001 | 9.09 |
| 17 | 2.14 | 0.0042 | 0.0175 | 0.0361 | 0.0001 | 9.09 |
| 18 | 2.50 | 0.0065 | 0.0265 | 0.0547 | 0.0002 | 5.96 |
| 19 | 2.50 | 0.0065 | 0.0265 | 0.0547 | 0.0002 | 5.96 |
| 20 | 2.68 | 0.0052 | 0.0212 | 0.0437 | 0.0002 | 7.46 |
| 21 | 2.68 | 0.0052 | 0.0212 | 0.0437 | 0.0002 | 7.46 |
| 22 | 2.89 | 0.0075 | 0.0298 | 0.0613 | 0.0005 | 5.26 |
| 23 | 2.89 | 0.0075 | 0.0298 | 0.0613 | 0.0005 | 5.26 |
| 24 | 2.94 | 0.0047 | 0.0191 | 0.0393 | 0.0002 | 8.27 |
| 25 | 3.13 | 0.0033 | 0.0134 | 0.0277 | 0.0002 | 11.7 |
| 26 | 3.13 | 0.0033 | 0.0134 | 0.0277 | 0.0002 | 11.7 |
| 27 | 3.25 | 0.0046 | 0.0177 | 0.0364 | 0.0006 | 8.65 |
| 28 | 3.64 | 0.0020 | 0.0075 | 0.0153 | 0.0004 | 20.2 |
| 29 | 3.64 | 0.0020 | 0.0075 | 0.0153 | 0.0004 | 20.2 |
| 30 | 4.19 | 0.0013 | 0.0044 | 0.0089 | 0.0006 | 31.7 |
| 31 | 4.19 | 0.0013 | 0.0044 | 0.0089 | 0.0006 | 31.7 |
| 32 | 4.22 | 0.0019 | 0.0055 | 0.0111 | 0.0012 | 23.8 |
| 33 | 4.53 | 0.0026 | 0.0074 | 0.0147 | 0.0016 | 17.8 |
| 34 | 4.62 | 0.0012 | 0.0040 | 0.0080 | 0.0005 | 35.4 |
| 35 | 4.62 | 0.0012 | 0.0040 | 0.0080 | 0.0005 | 35.4 |
| 36 | 4.80 | 0.0011 | 0.0038 | 0.0076 | 0.0008 | 34.7 |
| 37 | 4.80 | 0.0011 | 0.0038 | 0.0076 | 0.0008 | 34.7 |
| 38 | 4.96 | 0.0008 | 0.0027 | 0.0054 | 0.0008 | 46.4 |
| 39 | 4.96 | 0.0008 | 0.0027 | 0.0054 | 0.0008 | 46.4 |
| 40 | 5.18 | 0.0066 | 0.0179 | 0.0355 | 0.0010 | 8.40 |
| 41 | 5.31 | 0.0030 | 0.0083 | 0.0164 | 0.0012 | 16.9 |
| 42 | 5.70 | 0.0042 | 0.0114 | 0.0225 | 0.0011 | 12.7 |
| 43 | 5.81 | 0.0096 | 0.0255 | 0.0504 | 0.0026 | 5.66 |
| 44 | 6.29 | 0.0137 | 0.0358 | 0.0705 | 0.0035 | 4.05 |
| 45 | 6.33 | 0.0091 | 0.0238 | 0.0469 | 0.0032 | 5.90 |
| 46 | 6.69 | 0.0090 | 0.0233 | 0.0460 | 0.0010 | 6.53 |
| 47 | 6.71 | 0.0203 | 0.0522 | 0.1028 | 0.0014 | 2.97 |
| 48 | 6.89 | 0.0201 | 0.0514 | 0.1010 | 0.0003 | 3.08 |

Over the whole mesh at 300 K, with the branches numbered by frequency and the means weighted by heat capacity:

| Branch | Mean THz | Heat capacity (kJ/(m³ K)) | Mean speed (km/s) | Mean width (THz) | Particle conductivity (mW/(m K)) |
| --- | --- | --- | --- | --- | --- |
| 1 | 2.75 | 59.5 | 1.328 | 0.0303 | 361.3 |
| 2 | 3.00 | 59.3 | 1.267 | 0.0240 | 387.9 |
| 3 | 3.12 | 59.2 | 1.171 | 0.0234 | 407.7 |
| 4 | 3.22 | 59.2 | 1.228 | 0.0192 | 412.8 |
| 5 | 3.31 | 59.1 | 1.169 | 0.0180 | 354.1 |
| 6 | 3.39 | 59.1 | 1.204 | 0.0175 | 350.4 |
| 7 | 3.47 | 59.0 | 1.213 | 0.0159 | 427.9 |
| 8 | 3.56 | 58.9 | 1.133 | 0.0145 | 425.9 |
| 9 | 3.62 | 58.9 | 1.200 | 0.0139 | 471.5 |
| 10 | 3.69 | 58.8 | 1.117 | 0.0132 | 456.9 |
| 11 | 3.76 | 58.8 | 1.117 | 0.0129 | 360.0 |
| 12 | 3.85 | 58.7 | 1.112 | 0.0145 | 332.0 |
| 13 | 3.92 | 58.6 | 1.123 | 0.0137 | 349.3 |
| 14 | 3.99 | 58.5 | 1.155 | 0.0146 | 345.1 |
| 15 | 4.05 | 58.5 | 0.992 | 0.0135 | 286.7 |
| 16 | 4.12 | 58.4 | 1.131 | 0.0135 | 433.0 |
| 17 | 4.20 | 58.3 | 1.075 | 0.0121 | 426.1 |
| 18 | 4.28 | 58.3 | 1.069 | 0.0120 | 406.0 |
| 19 | 4.36 | 58.2 | 1.045 | 0.0131 | 354.4 |
| 20 | 4.45 | 58.1 | 0.992 | 0.0096 | 554.7 |
| 21 | 4.52 | 58.0 | 1.081 | 0.0115 | 468.8 |
| 22 | 4.61 | 57.9 | 1.056 | 0.0106 | 505.3 |
| 23 | 4.69 | 57.8 | 1.005 | 0.0102 | 465.1 |
| 24 | 4.78 | 57.7 | 1.003 | 0.0115 | 438.7 |
| 25 | 4.86 | 57.6 | 0.976 | 0.0108 | 443.8 |
| 26 | 4.93 | 57.5 | 1.078 | 0.0091 | 550.7 |
| 27 | 5.03 | 57.4 | 1.057 | 0.0102 | 505.0 |
| 28 | 5.11 | 57.3 | 1.029 | 0.0117 | 445.6 |
| 29 | 5.19 | 57.2 | 0.948 | 0.0116 | 506.4 |
| 30 | 5.29 | 57.1 | 0.960 | 0.0118 | 550.2 |
| 31 | 5.36 | 57.0 | 0.798 | 0.0113 | 331.9 |
| 32 | 5.45 | 56.9 | 0.767 | 0.0112 | 295.6 |
| 33 | 5.53 | 56.8 | 0.766 | 0.0105 | 314.1 |
| 34 | 5.60 | 56.7 | 0.664 | 0.0129 | 221.5 |
| 35 | 5.70 | 56.6 | 0.685 | 0.0189 | 200.5 |
| 36 | 5.79 | 56.4 | 0.757 | 0.0242 | 158.5 |
| 37 | 5.87 | 56.3 | 0.732 | 0.0286 | 179.5 |
| 38 | 5.97 | 56.2 | 0.715 | 0.0337 | 141.1 |
| 39 | 6.04 | 56.1 | 0.654 | 0.0422 | 123.9 |
| 40 | 6.11 | 56.0 | 0.730 | 0.0514 | 105.0 |
| 41 | 6.20 | 55.9 | 0.619 | 0.0508 | 51.6 |
| 42 | 6.28 | 55.8 | 0.585 | 0.0499 | 38.7 |
| 43 | 6.35 | 55.6 | 0.534 | 0.0484 | 30.4 |
| 44 | 6.42 | 55.5 | 0.457 | 0.0527 | 19.0 |
| 45 | 6.51 | 55.4 | 0.351 | 0.0366 | 16.5 |
| 46 | 6.59 | 55.3 | 0.485 | 0.0449 | 23.4 |
| 47 | 6.65 | 55.2 | 0.518 | 0.0474 | 25.7 |
| 48 | 6.75 | 55.0 | 0.553 | 0.0500 | 20.7 |

The heat capacity comes to 2.76 MJ/(m³ K), and the last column to 15.1 W/(m K). The mean mode moves at 0.93 km/s and has a width of 0.022 THz, against a mean spacing between branches of 7.21/48 = 0.15 THz. Weighted by the particle conductivity, the median speed is 1.57 km/s, the median lifetime 15 ps and the median mean free path 25 nm.

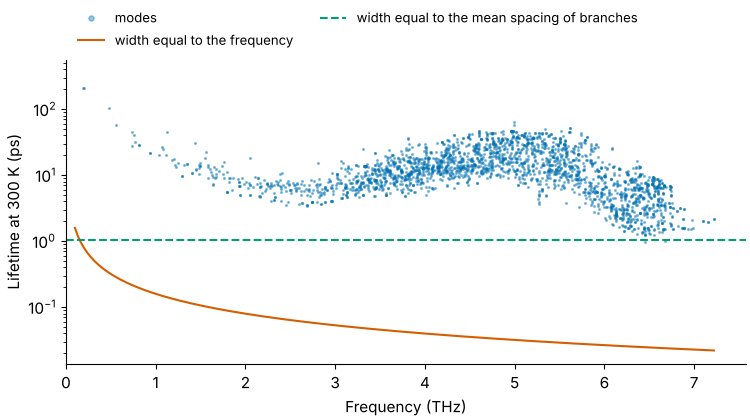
The lifetimes at 300 K of 2,500 modes of S5, picked at random from the mesh's distinct wave vectors. Modes below the dashed line overlap their neighbours, as do some above it where branches crowd. Below the solid line a mode would hardly oscillate, and none of those drawn lies there.

#### The conductivity

Conductivities are in W/(m K). x, y and z are the Cartesian axes in which the conventional cell's unit vectors are a = (1.000, 0.000, 0.000), b = (−0.500, 0.866, 0.000), c = (0.000, 0.000, 1.000).

| T (K) | xx | yy | zz | yz | xz | xy | Mean as particles | Mean between branches | Mean in total | Width ÷ frequency, capped at 100%, mean by heat capacity |
| --- | --- | --- | --- | --- | --- | --- | --- | --- | --- | --- |
| 50 | 81.073 | 81.073 | 30.137 | 0.000 | 0.000 | 0.000 | 64.063 | 0.032 | 64.094 | 0.0% |
| 100 | 45.966 | 45.966 | 12.430 | 0.000 | 0.000 | 0.000 | 34.657 | 0.131 | 34.787 | 0.1% |
| 150 | 35.094 | 35.094 | 8.865 | 0.000 | 0.000 | 0.000 | 26.148 | 0.203 | 26.351 | 0.2% |
| 200 | 28.418 | 28.418 | 7.043 | 0.000 | 0.000 | 0.000 | 21.038 | 0.255 | 21.293 | 0.3% |
| 300 | 20.555 | 20.555 | 5.116 | 0.000 | 0.000 | 0.000 | 15.081 | 0.328 | 15.409 | 0.4% |
| 400 | 16.113 | 16.113 | 4.112 | 0.000 | 0.000 | 0.000 | 11.733 | 0.380 | 12.113 | 0.6% |
| 500 | 13.273 | 13.273 | 3.502 | 0.000 | 0.000 | 0.000 | 9.596 | 0.419 | 10.016 | 0.7% |
| 600 | 11.303 | 11.303 | 3.093 | 0.000 | 0.000 | 0.000 | 8.116 | 0.451 | 8.567 | 0.9% |
| 750 | 9.272 | 9.272 | 2.686 | 0.000 | 0.000 | 0.000 | 6.589 | 0.487 | 7.076 | 1.1% |
| 900 | 7.882 | 7.882 | 2.415 | 0.000 | 0.000 | 0.000 | 5.546 | 0.514 | 6.060 | 1.3% |

At 300 K the principal values are 5.12, 20.6 and 20.6, and the terms between branches give 2% of the mean. From 300 to 600 K the mean goes as T to the power −0.85, where particles with a classical heat capacity would give −1. The value at 50 K hangs on few modes, and is the least sure.

With the heat capacity C, the mean conductivity gives the diffusivity κ/C, which sets how fast a change of temperature spreads, and the effusivity √(κC), which sets how much heat a surface takes up.

| T (K) | κ (W/(m K)) | C (MJ/(m³ K)) | Diffusivity (mm²/s) | Effusivity (W √s/(m² K)) |
| --- | --- | --- | --- | --- |
| 100 | 34.8 | 1.88 | 18.5 | 8100 |
| 300 | 15.4 | 2.76 | 5.58 | 6520 |
| 600 | 8.57 | 2.87 | 2.98 | 4960 |

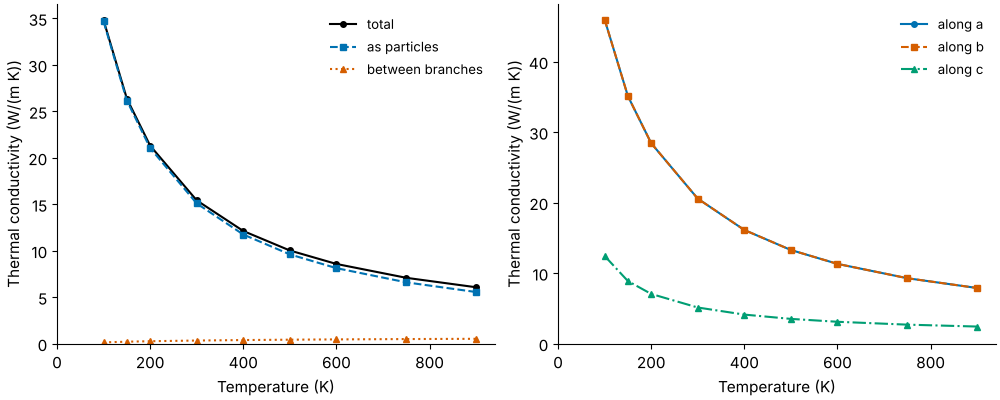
The lattice's thermal conductivity of S5, from the first run (on a mesh, with Lorentzian lines), as the mean over directions with its two parts (left), and in total along the conventional cell's axes (right).

#### Which phonons carry it

| Frequency (THz) | Particle conductivity at 300 K (mW/(m K)) |
| --- | --- |
| 0.00 to 0.36 | 57.6 |
| 0.36 to 0.72 | 119.6 |
| 0.72 to 1.08 | 349.3 |
| 1.08 to 1.44 | 399.7 |
| 1.44 to 1.81 | 568.7 |
| 1.81 to 2.17 | 312.1 |
| 2.17 to 2.53 | 494.2 |
| 2.53 to 2.89 | 556.7 |
| 2.89 to 3.25 | 821.7 |
| 3.25 to 3.61 | 1195.7 |
| 3.61 to 3.97 | 1638.4 |
| 3.97 to 4.33 | 1845.7 |
| 4.33 to 4.69 | 1877.3 |
| 4.69 to 5.05 | 1792.3 |
| 5.05 to 5.42 | 1544.8 |
| 5.42 to 5.78 | 950.6 |
| 5.78 to 6.14 | 358.3 |
| 6.14 to 6.50 | 128.5 |
| 6.50 to 6.86 | 61.3 |
| 6.86 to 7.22 | 8.4 |

| Mean free path up to (nm) | Share of the particle conductivity |
| --- | --- |
| 1.9 | 0.4% |
| 3.9 | 1.4% |
| 7.7 | 5.6% |
| 15 | 26.9% |
| 31 | 59.9% |
| 62 | 92.6% |
| 124 | 97.4% |
| 247 | 98.9% |

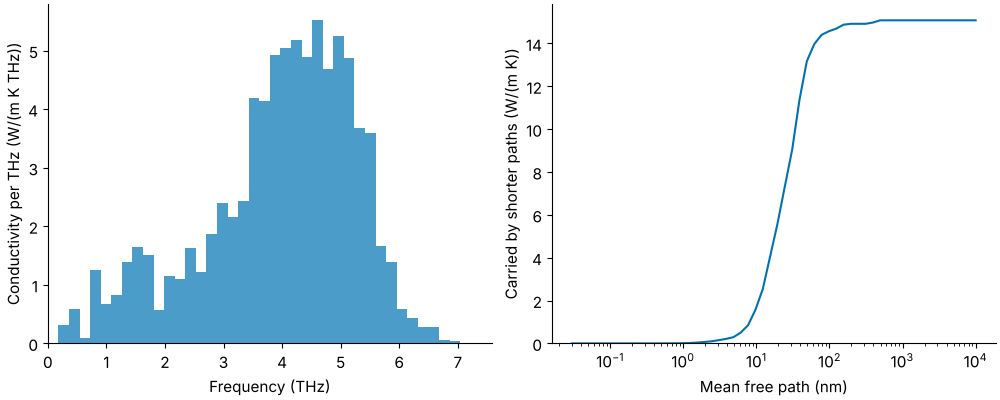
Which phonons of S5 carry the particle part of the conductivity at 300 K, by frequency (left) and accumulated over mean free path (right). Half of it comes from under 4.2 THz, and half from paths shorter than 25 nm.

Walls a distance L apart add a rate of about v/L to each mode. This is the mean conductivity with them, taking the terms between branches as unchanged, beside that of an isotopically pure crystal.

| T (K) | Large crystal | L = 10 nm | L = 30 nm | L = 100 nm | L = 1,000 nm | No isotopes |
| --- | --- | --- | --- | --- | --- | --- |
| 100 | 34.8 | 4.88 | 10.6 | 19.3 | 31.3 | 45.5 |
| 300 | 15.4 | 5.02 | 8.58 | 12.1 | 14.9 | 17.5 |
| 600 | 8.57 | 4.07 | 5.99 | 7.48 | 8.43 | 9.15 |

#### Convergence

At 300 K, as means over directions in W/(m K):

| Run | Wave vectors | Range of the constants (Å) | As particles | Between branches | Total |
| --- | --- | --- | --- | --- | --- |
| Main | 768 | 5.21 | 15.081 | 0.328 | 15.409 |
| Coarser mesh | 432 | 5.21 | 14.968 | 0.346 | 15.313 |
| Coarser mesh and shorter range | 432 | 4.29 | 17.995 | 0.322 | 18.317 |

The runs' differences give an error bar on the mean at 300 K. Where the finer mesh gives more, what a mesh misses is taken to go as its spacing.

| Source | Arithmetic | Change (W/(m K)) |
| --- | --- | --- |
| Mesh, carried on to an endless one | (15.409 − 15.313)/(∛(768/432) − 1) | 0.454 |
| Range of the constants | 18.317 − 15.313 | 3.004 |

The root of the sum of their squares is 3.038 W/(m K).

A finite mesh misses the longest sound waves, and relaxation times treat collisions that keep the crystal momentum as if they resisted the flow. Both tend to make the value too low, and leaving out four-phonon scattering and defects makes it too high.

### The polymorph's values

At 300 K the mean is 15 ± 3 W/(m K). That bar is the mean's alone, and covers the mesh and the range of the third-order constants, but those constants weren't tested against DFT for S5. It doesn't cover the harmonic supercell's size, four-phonon scattering, the shift of frequencies with temperature or defects, which may matter more.

At 300 K S5 conducts 20.6, 20.6 and 5.12 W/(m K) along its conventional axes a, b and c. Half of its particle part comes from mean free paths under 25 nm, and grains of 30 nm would bring the mean down to 8.58 W/(m K).

In S5 a shorter range for the third-order constants changes the value by 20%, so it isn't converged in that range. This is the lattice's part alone. If it is a metal, as in the DFT that relaxed it, the electrons carry heat too and scatter the phonons, and both are left out. The values are for a perfect crystal, and assume that the phase survives at each temperature.

The mesh misses the longest sound waves, which its part of the bar doesn't cover. In other structures that left the conductivity too low as a rule, most of all when cold.

## Inelastic neutron scattering of polymorph S5

The phonons here are calculated in the learned interatomic potential that was used for the structure search.

A neutron that creates a phonon loses that phonon's energy, so the scattering at each momentum transfer Q maps the spectrum. For one mode of angular frequency ω and eigenvector e, the strength is |Σ b·exp(−Q·U·Q/2)·(Q·e)/√m|²·(n + 1)·ħ/(2ω). Σ runs over the primitive cell's N atoms, b is the natural element's coherent scattering length in pymatgen's table, U the atom's mean square displacement, m its mass and n the mode's occupation. The dynamical matrix is taken at Q with the atoms' positions in its phases, so e already holds the phase factor through which the atoms interfere. S(Q, E) is the sum of the strengths in an energy bin, averaged over the directions of Q, and divided by N and by the bin's width. Modes under 0.1 THz are left out.

### Polymorph S5

The phonons are the learned potential's, from a supercell of 3168 atoms. In each of 40 shells of Q, 0.25 1/Å thick, 100 vectors were drawn at random. The table gives S(Q, E) in thousandths of fm² per meV and atom, averaged over ranges of Q in 1/Å. Empty rows are skipped. Below the optical modes the scattering comes from few of the vectors, and is the least sure. Warming fills the low modes, but its thermal factor also weakens every one-phonon line, so the warm spectrum can lie under the cold one at high energies.

| Energy (meV) | 20 K, Q 0 to 2 | 20 K, Q 2 to 4 | 20 K, Q 4 to 6 | 20 K, Q 6 to 8 | 20 K, Q 8 to 10 | 300 K, Q 2 to 10 |
| --- | --- | --- | --- | --- | --- | --- |
| 0.0 to 0.8 | 0.0 | 0.0 | 0.0 | 0.0 | 1.6 | 4.3 |
| 0.8 to 1.6 | 0.0 | 0.0 | 0.2 | 3.8 | 1.7 | 14.4 |
| 1.6 to 2.3 | 0.1 | 3.9 | 0.0 | 3.4 | 34.2 | 84.9 |
| 2.3 to 3.1 | 0.0 | 1.3 | 1.1 | 5.5 | 10.8 | 33.0 |
| 3.1 to 3.9 | 0.1 | 1.1 | 7.3 | 5.3 | 25.9 | 58.6 |
| 3.9 to 4.7 | 0.0 | 1.7 | 7.0 | 8.3 | 33.3 | 66.2 |
| 4.7 to 5.4 | 0.1 | 6.3 | 11.2 | 11.3 | 42.9 | 85.9 |
| 5.4 to 6.2 | 0.1 | 7.2 | 8.3 | 11.3 | 42.9 | 71.7 |
| 6.2 to 7.0 | 0.1 | 5.3 | 23.7 | 17.7 | 33.4 | 77.6 |
| 7.0 to 7.8 | 0.1 | 6.7 | 17.6 | 23.7 | 64.0 | 97.7 |
| 7.8 to 8.5 | 0.2 | 6.7 | 16.1 | 21.2 | 61.4 | 84.1 |
| 8.5 to 9.3 | 0.2 | 6.5 | 26.1 | 50.1 | 49.6 | 98.2 |
| 9.3 to 10.1 | 0.1 | 8.0 | 24.3 | 53.1 | 61.9 | 102.7 |
| 10.1 to 10.9 | 0.2 | 9.8 | 33.5 | 50.6 | 69.3 | 107.0 |
| 10.9 to 11.6 | 0.2 | 12.2 | 37.4 | 56.4 | 103.9 | 129.5 |
| 11.6 to 12.4 | 0.2 | 15.7 | 38.2 | 64.3 | 110.2 | 133.9 |
| 12.4 to 13.2 | 0.2 | 18.6 | 50.4 | 83.1 | 130.3 | 158.1 |
| 13.2 to 14.0 | 0.4 | 26.6 | 62.6 | 115.6 | 188.0 | 211.6 |
| 14.0 to 14.7 | 0.7 | 30.5 | 83.7 | 152.2 | 228.8 | 257.1 |
| 14.7 to 15.5 | 0.9 | 38.4 | 94.2 | 183.1 | 262.4 | 291.2 |
| 15.5 to 16.3 | 1.1 | 37.4 | 101.9 | 210.1 | 292.1 | 311.4 |
| 16.3 to 17.1 | 1.1 | 40.1 | 109.3 | 210.4 | 312.7 | 318.5 |
| 17.1 to 17.8 | 1.6 | 37.7 | 105.8 | 213.2 | 305.3 | 303.4 |
| 17.8 to 18.6 | 1.4 | 33.9 | 91.9 | 190.2 | 270.8 | 261.2 |
| 18.6 to 19.4 | 2.0 | 33.8 | 94.8 | 181.4 | 273.2 | 253.2 |
| 19.4 to 20.2 | 2.4 | 34.8 | 93.8 | 174.4 | 287.2 | 250.7 |
| 20.2 to 20.9 | 2.8 | 28.3 | 81.7 | 147.5 | 250.1 | 210.7 |
| 20.9 to 21.7 | 3.9 | 29.1 | 85.1 | 145.8 | 240.6 | 203.4 |
| 21.7 to 22.5 | 4.1 | 31.5 | 82.2 | 145.7 | 242.0 | 198.9 |
| 22.5 to 23.3 | 4.8 | 32.3 | 84.9 | 150.8 | 261.4 | 206.5 |
| 23.3 to 24.0 | 4.2 | 21.2 | 56.1 | 115.0 | 176.2 | 140.9 |
| 24.0 to 24.8 | 6.3 | 21.5 | 56.1 | 117.0 | 186.7 | 141.9 |
| 24.8 to 25.6 | 6.5 | 20.4 | 46.2 | 107.0 | 170.7 | 124.4 |
| 25.6 to 26.4 | 9.4 | 27.1 | 70.6 | 138.4 | 243.6 | 170.7 |
| 26.4 to 27.1 | 10.6 | 27.1 | 73.8 | 146.8 | 269.4 | 182.2 |
| 27.1 to 27.9 | 8.3 | 16.9 | 44.1 | 102.6 | 184.9 | 120.5 |
| 27.9 to 28.7 | 1.4 | 3.0 | 8.2 | 13.5 | 31.6 | 18.4 |
| 28.7 to 29.5 | 0.5 | 0.9 | 2.6 | 4.3 | 6.5 | 4.6 |
| 29.5 to 30.2 | 0.1 | 0.3 | 0.6 | 1.0 | 2.7 | 1.5 |

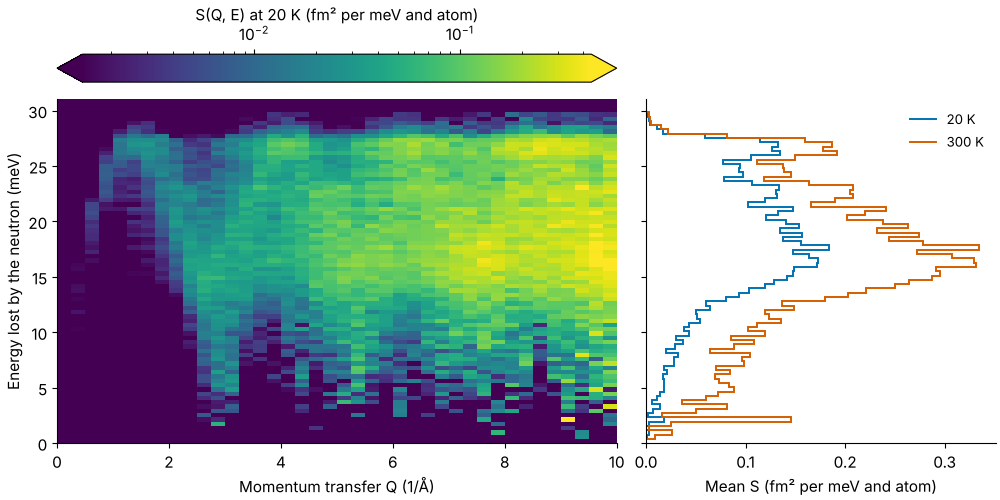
The coherent one-phonon scattering by a powder of S5 at 20 K (left, on a logarithmic scale), and its mean over Q from 2 to 10 1/Å at two temperatures (right). The speckle comes from sampling 100 vectors in each shell of Q.

These are the peaks of the mean spectrum at 20 K. A peak is a bin, 0.39 meV wide, that stands over three combined standard errors above the dip between it and any higher one. The search starts after the first bin that lies wholly above 0.1 THz, and at most the ten highest are listed.

| Energy (meV) | THz | S (fm² per meV and atom) | Standard error of S over ten batches of directions |
| --- | --- | --- | --- |
| 17.6 | 4.27 | 0.1835 | ±0.0065 |
| 19.6 | 4.73 | 0.1541 | ±0.0039 |
| 21.1 | 5.11 | 0.1480 | ±0.0066 |
| 23.1 | 5.58 | 0.1338 | ±0.0044 |
| 24.2 | 5.86 | 0.0972 | ±0.0026 |
| 26.2 | 6.33 | 0.1347 | ±0.0062 |

### Limits

The bars cover the sampling alone. Incoherent scattering, absorption, scattering by several phonons and the modes' widths are left out, as is which Q and E an instrument can reach.

## Powder patterns and thermal motion of polymorph S5

DFT here is VASP in r²SCAN+rVV10.

The phonons here are calculated in the learned interatomic potential that was used for the structure search.

A powder pattern is how a laboratory would recognise the phase. The lines' places follow from the cell by Bragg's law, λ = 2d sin θ, and their strengths from the structure factor F = Σ f·exp(−2π² g·U·g)·exp(2πi g·r), summed over the atoms. Here g is the reciprocal vector of length 1/d, r an atom's place, U its tensor of mean square displacements, and f its scattering strength. For X-rays f starts at the atomic number and falls with sin θ/λ, and for neutrons it's a fixed length, which doesn't grow with the atomic number. Both come from standard tables for neutral, natural atoms. The wavelength is set to λ = 1.5406 Å (copper Kα₁) throughout.

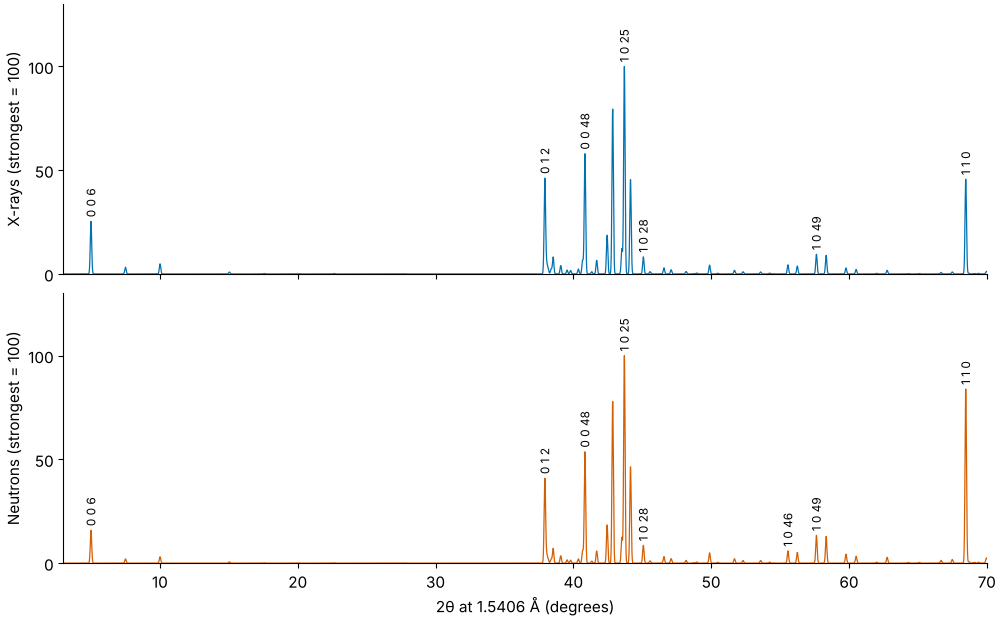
The calculated powder pattern of S5, for X-rays (top) and neutrons (bottom). Lines are given a full width of 0.12°, and some strong peaks are labelled, in the conventional cell of S5, by the reflection that adds the most at their top.

### Polymorph S5

DFT's static cell, in R3m, has a = 2.733, b = 2.733 and c = 105.675 Å, with α = 90.0°, β = 90.0° and γ = 120.0°. The thermal strain comes from the learned potential's phonons in twelve strained cells. To first order it is the elastic compliance times Σ E·γ/V, where E is a mode's energy with its zero-point part, γ its Grüneisen tensor and V the volume. At 300 K that gives 0.19%, 0.19% and 0.28% along a, b and c. The cell then has a = 2.738, b = 2.738 and c = 105.972 Å, with α = 90.0°, β = 90.0° and γ = 120.0°, which is 0.7% larger in volume. The fractional coordinates are left as DFT's.

#### Thermal motion

An atom of mass m has U = Σ E·e·e*/(m·ω²), averaged over the mesh's wave vectors and summed over the branches, where E is a mode's energy with its zero-point part and e the atom's part of its eigenvector. These come from the learned potential's harmonic phonons, on a mesh of 24×24×2. A finite mesh misses a little of the longest waves' motion. At 300 K the distinct sites have the following, in Å², with B = 8π²U for the mean.

| Element and Wyckoff letter | x | y | z | Least U | Middle | Greatest | Mean U | B |
| --- | --- | --- | --- | --- | --- | --- | --- | --- |
| Pd a | 0.6667 | 0.3333 | 0.1002 | 0.0046 | 0.0048 | 0.0048 | 0.0047 | 0.37 |
| Pd a | 0.6667 | 0.3333 | 0.1437 | 0.0033 | 0.0039 | 0.0039 | 0.0037 | 0.30 |
| Pd a | 0.0000 | 0.0000 | 0.1218 | 0.0044 | 0.0049 | 0.0049 | 0.0047 | 0.37 |
| Pd a | 0.3333 | 0.6667 | 0.0787 | 0.0045 | 0.0047 | 0.0047 | 0.0047 | 0.37 |
| Pd a | 0.0000 | 0.0000 | 0.0570 | 0.0043 | 0.0047 | 0.0047 | 0.0046 | 0.36 |
| Pd a | 0.3333 | 0.6667 | 0.0353 | 0.0033 | 0.0036 | 0.0036 | 0.0035 | 0.28 |
| Os a | 0.3333 | 0.6667 | 0.2665 | 0.0017 | 0.0017 | 0.0018 | 0.0018 | 0.14 |
| Os a | 0.0000 | 0.0000 | 0.3279 | 0.0017 | 0.0017 | 0.0019 | 0.0018 | 0.14 |
| Os a | 0.3333 | 0.6667 | 0.3074 | 0.0018 | 0.0018 | 0.0019 | 0.0018 | 0.15 |
| Os a | 0.0000 | 0.0000 | 0.2869 | 0.0018 | 0.0018 | 0.0019 | 0.0018 | 0.14 |
| Os a | 0.3333 | 0.6667 | 0.1849 | 0.0017 | 0.0017 | 0.0019 | 0.0018 | 0.14 |
| Os a | 0.0000 | 0.0000 | 0.2462 | 0.0017 | 0.0017 | 0.0018 | 0.0018 | 0.14 |
| Os a | 0.3333 | 0.6667 | 0.2258 | 0.0018 | 0.0018 | 0.0019 | 0.0018 | 0.14 |
| Os a | 0.0000 | 0.0000 | 0.2053 | 0.0018 | 0.0018 | 0.0019 | 0.0018 | 0.15 |
| Os a | 0.0000 | 0.0000 | 0.1650 | 0.0023 | 0.0026 | 0.0026 | 0.0025 | 0.20 |
| Os a | 0.6667 | 0.3333 | 0.0144 | 0.0022 | 0.0022 | 0.0022 | 0.0022 | 0.18 |

| T (K) | Mean U of Pd | Mean U of Os |
| --- | --- | --- |
| 0 | 0.0011 | 0.0006 |
| 100 | 0.0018 | 0.0008 |
| 200 | 0.0030 | 0.0013 |
| 300 | 0.0043 | 0.0019 |
| 400 | 0.0057 | 0.0025 |
| 600 | 0.0085 | 0.0037 |
| 900 | 0.0127 | 0.0056 |

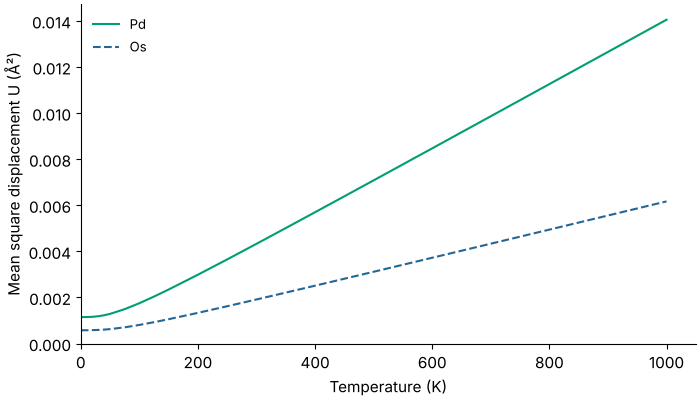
The harmonic mean square displacement along one direction in S5, averaged over directions and over each element's atoms. What remains at 0 K is zero-point motion.

#### The strongest X-ray line, worked through

For 1 0 25, d = 2.0697 Å, so 2θ = 43.70° and sin θ/λ = 0.2416 per Å. Each element's sum is over its atoms in the calculated cell of 16, and holds their phases and thermal factors.

| Element | f (electrons) | Sum, real part | Imaginary part |
| --- | --- | --- | --- |
| Pd | 34.77 | 0.392 | 4.450 |
| Os | 61.14 | 7.600 | 3.933 |

Adding f times each sum gives |F| = 620.4 electrons. The line's strength is |F|² times the number of equivalent reflections, 6, times the Lorentz and polarisation factor (1 + cos²2θ)/(sin²θ·cos θ) = 11.8. Neutrons have the same form without the factor 1 + cos²2θ.

#### Lines

From 2θ = 3.1° to 70°, 43 distinct reflections reach 1% of the strongest for X-rays or for neutrons. Reflections that overlap are listed apart.

| h k l | d (Å) | 2θ (°) | Equivalents | X-ray F (electrons) | X-ray strength (strongest = 100) | Neutron F (fm) | Neutron strength (strongest = 100) |
| --- | --- | --- | --- | --- | --- | --- | --- |
| 0 0 6 | 17.6620 | 5.00 | 2 | 57.5 | 25.3 | 9.1 | 15.8 |
| 0 0 9 | 11.7747 | 7.50 | 2 | 31.0 | 3.3 | 4.9 | 2.1 |
| 0 0 12 | 8.8310 | 10.01 | 2 | 50.6 | 4.9 | 8.0 | 3.1 |
| 1 0 1 | 2.3710 | 37.92 | 6 | 249.9 | 22.3 | 42.3 | 19.7 |
| 0 1 2 | 2.3692 | 37.95 | 6 | 268.9 | 25.7 | 45.5 | 22.8 |
| 1 0 4 | 2.3621 | 38.07 | 6 | 108.4 | 4.2 | 17.7 | 3.4 |
| 0 1 5 | 2.3569 | 38.15 | 6 | 70.4 | 1.7 | 11.4 | 1.4 |
| 1 0 7 | 2.3430 | 38.39 | 6 | 83.9 | 2.4 | 13.7 | 2.0 |
| 0 1 8 | 2.3344 | 38.53 | 6 | 154.1 | 8.2 | 25.8 | 7.1 |
| 0 1 11 | 2.3028 | 39.08 | 6 | 109.9 | 4.0 | 18.4 | 3.6 |
| 1 0 13 | 2.2772 | 39.54 | 6 | 76.2 | 1.9 | 12.4 | 1.6 |
| 0 1 14 | 2.2631 | 39.80 | 6 | 72.2 | 1.7 | 12.0 | 1.4 |
| 1 0 16 | 2.2327 | 40.36 | 6 | 87.0 | 2.3 | 14.3 | 2.0 |
| 0 1 17 | 2.2166 | 40.67 | 6 | 146.4 | 6.5 | 24.7 | 6.0 |
| 0 0 48 | 2.2078 | 40.84 | 2 | 758.1 | 57.9 | 129.1 | 53.7 |
| 1 0 19 | 2.1825 | 41.34 | 6 | 60.4 | 1.1 | 10.3 | 1.0 |
| 0 1 20 | 2.1646 | 41.69 | 6 | 151.1 | 6.6 | 25.2 | 5.9 |
| 1 0 22 | 2.1277 | 42.45 | 6 | 259.5 | 18.7 | 45.2 | 18.4 |
| 0 1 23 | 2.1086 | 42.85 | 6 | 541.1 | 79.5 | 93.8 | 78.0 |
| 0 0 51 | 2.0779 | 43.52 | 2 | 371.8 | 12.1 | 65.5 | 12.3 |
| 1 0 25 | 2.0697 | 43.70 | 6 | 620.4 | 100.0 | 108.0 | 100.0 |
| 0 1 26 | 2.0498 | 44.15 | 6 | 422.9 | 45.4 | 74.3 | 46.4 |
| 1 0 28 | 2.0096 | 45.08 | 6 | 184.8 | 8.3 | 32.5 | 8.6 |
| 0 1 29 | 1.9893 | 45.56 | 6 | 68.4 | 1.1 | 11.8 | 1.1 |
| 1 0 31 | 1.9486 | 46.57 | 6 | 114.5 | 2.9 | 20.3 | 3.2 |
| 0 1 32 | 1.9281 | 47.09 | 6 | 95.9 | 2.0 | 16.9 | 2.2 |
| 1 0 34 | 1.8873 | 48.18 | 6 | 76.2 | 1.2 | 13.6 | 1.3 |
| 1 0 37 | 1.8266 | 49.88 | 6 | 149.1 | 4.3 | 27.0 | 5.0 |
| 1 0 40 | 1.7670 | 51.69 | 6 | 95.8 | 1.6 | 17.5 | 2.0 |
| 0 1 41 | 1.7474 | 52.31 | 6 | 77.8 | 1.0 | 14.3 | 1.3 |
| 1 0 43 | 1.7089 | 53.59 | 6 | 77.7 | 1.0 | 14.4 | 1.3 |
| 1 0 46 | 1.6524 | 55.57 | 6 | 170.9 | 4.4 | 32.1 | 5.9 |
| 0 1 47 | 1.6341 | 56.25 | 6 | 160.8 | 3.8 | 30.4 | 5.2 |
| 1 0 49 | 1.5980 | 57.64 | 6 | 261.4 | 9.5 | 49.8 | 13.4 |
| 0 1 50 | 1.5803 | 58.34 | 6 | 257.8 | 9.0 | 49.3 | 12.9 |
| 1 0 52 | 1.5456 | 59.78 | 6 | 149.5 | 2.9 | 29.0 | 4.3 |
| 0 1 53 | 1.5287 | 60.52 | 6 | 132.6 | 2.2 | 25.8 | 3.3 |
| 0 1 56 | 1.4792 | 62.77 | 6 | 123.3 | 1.7 | 24.3 | 2.8 |
| 1 0 61 | 1.4015 | 66.68 | 6 | 85.7 | 0.7 | 17.6 | 1.4 |
| 0 1 62 | 1.3866 | 67.49 | 6 | 99.0 | 1.0 | 20.2 | 1.8 |
| 1 1 0 | 1.3692 | 68.47 | 6 | 679.8 | 44.0 | 138.7 | 81.0 |
| 1 1 3 | 1.3682 | 68.53 | 12 | 129.5 | 3.2 | 25.6 | 5.5 |
| 0 1 65 | 1.3435 | 69.97 | 6 | 118.5 | 1.3 | 24.9 | 2.5 |

### Limits

Texture, absorption, anomalous scattering and diffuse scattering are left out.

## Local structure and the atoms' vibrations of polymorph S5

The phonons here are calculated in the learned interatomic potential that was used for the structure search.

Total scattering and X-ray absorption fine structure see distances between atoms, blurred by vibration. Neighbours tend to move together, so the blur is less than their separate motions would give. For two atoms joined by the unit vector d, the mean square relative displacement is σ² = d·U₁·d + d·U₂·d − 2⟨(d·u₁)(d·u₂)⟩, where U is an atom's own mean square displacement and the last term is summed over all the phonons with their phases.

### Polymorph S5

The phonons are the learned potential's, from a supercell of 3168 atoms and a mesh of 24×24×2 wave vectors. Distances are those of its static structure, with no thermal expansion.

#### Near contacts

Each row is a set of contacts that symmetry makes equal, in the first shell of its two elements. Two elements are listed if their shortest distance is within 1.25 times the larger of their nearest-neighbour distances. A shell ends at the widest gap in their distances that begins within 1.35 times the shortest. σ² is in Å². The last column is the share of the two atoms' separate motion at 300 K that their moving together removes.

| Pair | Length (Å) | In the primitive cell | σ² at 20 K | σ² at 100 K | σ² at 200 K | σ² at 300 K | σ² at 450 K | σ² at 600 K | Correlation |
| --- | --- | --- | --- | --- | --- | --- | --- | --- | --- |
| Pd–Pd | 2.734 | 3 | 0.0019 | 0.0025 | 0.0039 | 0.0056 | 0.0081 | 0.0108 | 42% |
| Pd–Pd | 2.734 | 3 | 0.0018 | 0.0022 | 0.0035 | 0.0049 | 0.0072 | 0.0095 | 38% |
| Pd–Pd | 2.734 | 3 | 0.0020 | 0.0025 | 0.0040 | 0.0057 | 0.0084 | 0.0111 | 42% |
| Pd–Pd | 2.734 | 3 | 0.0019 | 0.0025 | 0.0039 | 0.0056 | 0.0081 | 0.0108 | 41% |
| Pd–Pd | 2.734 | 3 | 0.0019 | 0.0025 | 0.0040 | 0.0056 | 0.0082 | 0.0109 | 40% |
| Pd–Pd | 2.734 | 3 | 0.0017 | 0.0021 | 0.0032 | 0.0045 | 0.0066 | 0.0087 | 37% |
| Pd–Pd | 2.753 | 3 | 0.0020 | 0.0025 | 0.0041 | 0.0058 | 0.0085 | 0.0112 | 37% |
| Pd–Pd | 2.763 | 3 | 0.0020 | 0.0026 | 0.0042 | 0.0059 | 0.0087 | 0.0115 | 35% |
| Pd–Pd | 2.764 | 3 | 0.0020 | 0.0026 | 0.0042 | 0.0059 | 0.0087 | 0.0115 | 35% |
| Pd–Pd | 2.771 | 3 | 0.0019 | 0.0024 | 0.0039 | 0.0055 | 0.0081 | 0.0107 | 30% |
| Pd–Pd | 2.784 | 3 | 0.0020 | 0.0025 | 0.0041 | 0.0058 | 0.0085 | 0.0112 | 28% |
| Pd–Os | 2.722 | 3 | 0.0014 | 0.0018 | 0.0027 | 0.0039 | 0.0057 | 0.0075 | 31% |
| Pd–Os | 2.753 | 3 | 0.0015 | 0.0019 | 0.0030 | 0.0043 | 0.0063 | 0.0084 | 27% |
| Os–Os | 2.634 | 3 | 0.0010 | 0.0011 | 0.0017 | 0.0024 | 0.0035 | 0.0045 | 42% |
| Os–Os | 2.640 | 3 | 0.0010 | 0.0012 | 0.0018 | 0.0026 | 0.0038 | 0.0050 | 39% |
| Os–Os | 2.672 | 3 | 0.0010 | 0.0011 | 0.0017 | 0.0024 | 0.0035 | 0.0046 | 34% |
| Os–Os | 2.672 | 3 | 0.0010 | 0.0011 | 0.0017 | 0.0024 | 0.0034 | 0.0045 | 34% |
| Os–Os | 2.673 | 3 | 0.0010 | 0.0011 | 0.0017 | 0.0024 | 0.0035 | 0.0046 | 36% |
| Os–Os | 2.673 | 3 | 0.0010 | 0.0011 | 0.0017 | 0.0024 | 0.0035 | 0.0046 | 34% |
| Os–Os | 2.677 | 3 | 0.0010 | 0.0011 | 0.0017 | 0.0024 | 0.0035 | 0.0046 | 36% |
| Os–Os | 2.685 | 3 | 0.0010 | 0.0012 | 0.0018 | 0.0025 | 0.0036 | 0.0048 | 33% |
| Os–Os | 2.686 | 3 | 0.0010 | 0.0012 | 0.0018 | 0.0025 | 0.0036 | 0.0048 | 33% |
| Os–Os | 2.734 | 3 | 0.0010 | 0.0012 | 0.0019 | 0.0027 | 0.0039 | 0.0051 | 23% |
| Os–Os | 2.734 | 3 | 0.0010 | 0.0012 | 0.0018 | 0.0026 | 0.0037 | 0.0049 | 26% |
| Os–Os | 2.734 | 3 | 0.0010 | 0.0013 | 0.0020 | 0.0028 | 0.0041 | 0.0054 | 23% |
| Os–Os | 2.734 | 3 | 0.0010 | 0.0012 | 0.0019 | 0.0027 | 0.0039 | 0.0052 | 23% |
| Os–Os | 2.734 | 3 | 0.0010 | 0.0012 | 0.0018 | 0.0026 | 0.0037 | 0.0049 | 26% |
| Os–Os | 2.734 | 3 | 0.0010 | 0.0012 | 0.0019 | 0.0027 | 0.0039 | 0.0051 | 23% |
| Os–Os | 2.734 | 3 | 0.0010 | 0.0012 | 0.0019 | 0.0027 | 0.0040 | 0.0052 | 23% |
| Os–Os | 2.734 | 3 | 0.0010 | 0.0013 | 0.0020 | 0.0028 | 0.0041 | 0.0054 | 23% |
| Os–Os | 2.734 | 3 | 0.0013 | 0.0017 | 0.0028 | 0.0041 | 0.0060 | 0.0080 | 20% |
| Os–Os | 2.734 | 3 | 0.0012 | 0.0015 | 0.0024 | 0.0035 | 0.0051 | 0.0068 | 22% |

Where a shell is narrow, a measurement sees its thermal σ² and the static variance of its lengths added together. By kind, and split at any gap of over 0.2 Å, these are:

| Pair | Contacts in the primitive cell | Mean length (Å) | Static variance (Å²) | Thermal σ² at 20 K (Å²) | At 300 K | Range of lengths (Å) | Range of σ² at 300 K |
| --- | --- | --- | --- | --- | --- | --- | --- |
| Pd–Pd | 33 | 2.749 | 0.0003 | 0.0019 | 0.0055 | 2.734 to 2.784 | 0.0045 to 0.0059 |
| Pd–Os | 6 | 2.738 | 0.0002 | 0.0015 | 0.0041 | 2.722 to 2.753 | 0.0039 to 0.0043 |
| Os–Os | 57 | 2.703 | 0.0012 | 0.0010 | 0.0027 | 2.634 to 2.734 | 0.0024 to 0.0041 |

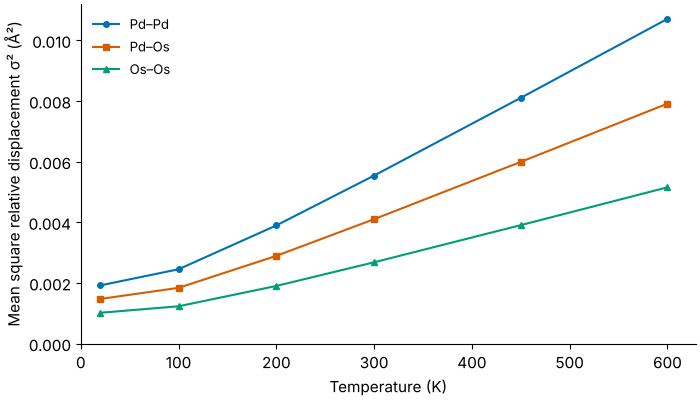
The mean σ² of each kind of near contact in S5. A stiff bond has a small value that rises slowly.

#### Pair distribution

Every pair within 13.5 Å adds a Gaussian of variance σ² at its distance. With ρᵢⱼ(r) the pairs of two elements per Å and per atom, each counted from both of its atoms, ρ the atoms per Å³ and w an element's weight, G(r) = Σ wᵢ·wⱼ·ρᵢⱼ(r)/(⟨w⟩²·r) − 4πr·ρ. Here ρ = 1/14.238. For X-rays w is taken as the atomic number, and for neutrons it is the natural element's scattering length in pymatgen's table. At 300 K, in 1/Å²:

| r (Å) | X-rays | neutrons |
| --- | --- | --- |
| 1.20 | −1.06 | −1.06 |
| 1.30 | −1.15 | −1.15 |
| 1.40 | −1.24 | −1.24 |
| 1.50 | −1.32 | −1.32 |
| 1.60 | −1.41 | −1.41 |
| 1.70 | −1.50 | −1.50 |
| 1.80 | −1.59 | −1.59 |
| 1.90 | −1.68 | −1.68 |
| 2.00 | −1.77 | −1.77 |
| 2.10 | −1.85 | −1.85 |
| 2.20 | −1.94 | −1.94 |
| 2.30 | −2.03 | −2.03 |
| 2.40 | −2.12 | −2.12 |
| 2.50 | −2.09 | −2.08 |
| 2.60 | 4.96 | 5.18 |
| 2.70 | 24.80 | 25.42 |
| 2.80 | 8.32 | 8.22 |
| 2.90 | −1.83 | −1.89 |
| 3.00 | −2.63 | −2.63 |
| 3.10 | −2.74 | −2.74 |
| 3.20 | −2.82 | −2.82 |
| 3.30 | −2.91 | −2.91 |
| 3.40 | −3.00 | −3.00 |
| 3.50 | −3.09 | −3.09 |
| 3.60 | −3.16 | −3.16 |
| 3.70 | −2.12 | −2.09 |
| 3.80 | 5.95 | 6.23 |
| 3.90 | 1.54 | 1.52 |
| 4.00 | −2.81 | −2.88 |
| 4.10 | −3.54 | −3.55 |
| 4.20 | −3.27 | −3.25 |
| 4.30 | −1.62 | −1.53 |
| 4.40 | −3.04 | −3.01 |
| 4.50 | −3.61 | −3.63 |
| 4.60 | 1.16 | 1.20 |
| 4.70 | 20.86 | 21.40 |
| 4.80 | 6.40 | 6.31 |
| 4.90 | −3.19 | −3.29 |
| 5.00 | −1.83 | −1.73 |
| 5.10 | 7.00 | 7.48 |
| 5.20 | −0.67 | −0.59 |
| 5.30 | −2.97 | −3.10 |
| 5.40 | 0.49 | 0.46 |
| 5.50 | 2.53 | 2.62 |
| 5.60 | −3.95 | −4.00 |
| 5.70 | −4.96 | −4.97 |
| 5.80 | −5.11 | −5.11 |
| 5.90 | −4.96 | −4.97 |
| 6.00 | −0.03 | 0.03 |
| 6.10 | 8.51 | 8.70 |
| 6.20 | −1.65 | −1.81 |
| 6.30 | −2.99 | −2.96 |
| 6.40 | 3.70 | 4.08 |
| 6.50 | −2.17 | −2.13 |
| 6.60 | 0.28 | 0.36 |
| 6.70 | 3.38 | 3.57 |
| 6.80 | −3.81 | −3.87 |
| 6.90 | −0.44 | −0.30 |
| 7.00 | 2.16 | 2.36 |
| 7.10 | 0.05 | −0.02 |
| 7.20 | 19.77 | 20.26 |
| 7.30 | 6.42 | 6.40 |
| 7.40 | −4.63 | −4.77 |
| 7.50 | −5.78 | −5.84 |
| 7.60 | −4.57 | −4.54 |
| 7.70 | 1.00 | 1.22 |
| 7.80 | −3.39 | −3.41 |
| 7.90 | −5.39 | −5.49 |
| 8.00 | −5.58 | −5.69 |

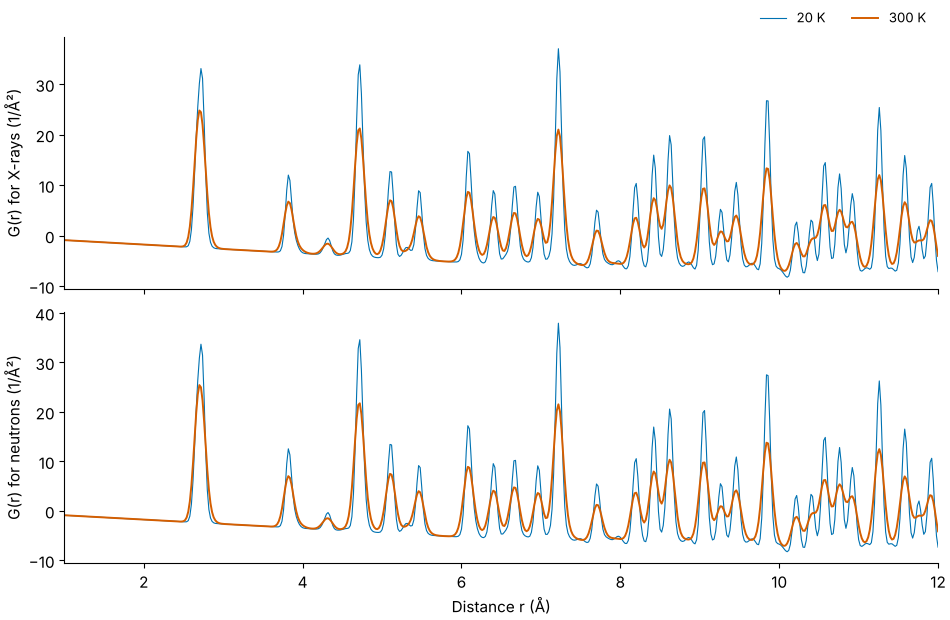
The reduced pair distribution function of S5 at 20 and 300 K, weighted for X-rays and for neutrons. The peaks' widths come from harmonic vibration alone, with no instrument's blur.

#### Kinetic energies and isotopes

An atom's kinetic energy K is half of its share of every mode's energy, and its mean force constant is its mass times its mean square angular frequency. K exceeds the classical 3kT/2 by an amount that, when hot, goes as the force constant over the mass, so among one element's sites the stiffest draws the heavy isotopes most. Modes too soft to count elsewhere are given their classical energy here. For a nominal isotope one unit heavier than the element's mean mass m, whether or not it has one, ln β = (K/kT − 3/2)/(m + 1), to first order in the mass. For the first site below at 300 K that is (40.627/25.852 − 1.5)/(106.42 + 1) = 0.67×10⁻³. Between two phases at equilibrium the difference of their 1000 ln β is the vibrational part of the fractionation, per thousand. In the heaviest elements the nucleus's size matters more.

| Element | Atoms | Nearest neighbour (Å) | K at 20 K (meV) | K at 300 K | K at 600 K | Force constant (N/m) | 1000 ln β at 300 K | At 600 K |
| --- | --- | --- | --- | --- | --- | --- | --- | --- |
| Pd | 1 | 2.734 | 14.123 | 40.627 | 78.489 | 158 | 0.67 | 0.17 |
| Pd | 1 | 2.734 | 15.039 | 40.831 | 78.593 | 175 | 0.74 | 0.19 |
| Pd | 1 | 2.734 | 13.798 | 40.539 | 78.445 | 150 | 0.63 | 0.16 |
| Pd | 1 | 2.734 | 14.127 | 40.627 | 78.489 | 158 | 0.67 | 0.17 |
| Pd | 1 | 2.734 | 13.921 | 40.568 | 78.459 | 153 | 0.64 | 0.16 |
| Pd | 1 | 2.722 | 15.614 | 40.991 | 78.674 | 189 | 0.80 | 0.20 |
| Os | 1 | 2.672 | 15.846 | 41.002 | 78.679 | 340 | 0.45 | 0.11 |
| Os | 1 | 2.634 | 16.200 | 41.117 | 78.738 | 358 | 0.47 | 0.12 |
| Os | 1 | 2.677 | 15.480 | 40.900 | 78.627 | 324 | 0.43 | 0.11 |
| Os | 1 | 2.672 | 15.666 | 40.949 | 78.652 | 332 | 0.44 | 0.11 |
| Os | 1 | 2.640 | 16.216 | 41.114 | 78.736 | 357 | 0.47 | 0.12 |
| Os | 1 | 2.672 | 15.834 | 40.999 | 78.677 | 339 | 0.45 | 0.11 |
| Os | 1 | 2.673 | 15.616 | 40.935 | 78.645 | 329 | 0.44 | 0.11 |
| Os | 1 | 2.673 | 15.527 | 40.915 | 78.635 | 326 | 0.43 | 0.11 |
| Os | 1 | 2.640 | 13.211 | 40.345 | 78.345 | 239 | 0.32 | 0.08 |
| Os | 1 | 2.634 | 14.274 | 40.611 | 78.480 | 280 | 0.37 | 0.09 |

### Limits

The motion is harmonic, so the peaks are symmetric. These values have no error bar of their own.

## Optical properties of Os5Pd3 in polymorph S5

It is one ordered structure, in space group R3m.

#### Set-up

The cell has 16 atoms, and these vectors in Å, which fix the axes x, y and z and all fractional coordinates: a₁ = (-2.7332, 0.0000, 0.0000); a₂ = (1.3666, -2.3670, 0.0000); a₃ = (1.3666, 0.7890, 35.2252). The ground state is that of r²SCAN+rVV10 in VASP, at 600 eV on a 14×14×1 mesh, with 268 valence electrons.

```
       N       E                     dE             d eps       ncg     rms          rms(c)
DAV:   1     0.603938449931E+04    0.60394E+04   -0.18117E+05 17634   0.246E+03
DAV:   2    -0.210138031074E+02   -0.60604E+04   -0.58354E+04 17098   0.103E+03
DAV:   3    -0.782160980097E+03   -0.76115E+03   -0.72221E+03 28292   0.403E+02
DAV:   4    -0.839947596384E+03   -0.57787E+02   -0.54662E+02 28948   0.122E+02
DAV:   5    -0.846995764552E+03   -0.70482E+01   -0.67081E+01 29260   0.264E+01
DAV:   6    -0.848442372103E+03   -0.14466E+01   -0.13659E+01 29711   0.870E+00    0.234E+02
DAV:   7    -0.674178769837E+03    0.17426E+03   -0.60746E+01 23644   0.526E+01    0.202E+02
DAV:   8    -0.793664932795E+03   -0.11949E+03   -0.23239E+02 29476   0.961E+01    0.200E+02
DAV:   9    -0.674971553978E+03    0.11869E+03   -0.24607E+02 25491   0.569E+01    0.117E+02
DAV:  10    -0.670620715978E+03    0.43508E+01   -0.15356E+02 25863   0.448E+01    0.696E+01
DAV:  11    -0.676319789954E+03   -0.56991E+01   -0.63627E+01 24263   0.283E+01    0.334E+01
DAV:  12    -0.673743181894E+03    0.25766E+01   -0.13643E+01 27244   0.148E+01    0.341E+01
DAV:  13    -0.667621283399E+03    0.61219E+01   -0.93192E+00 26652   0.225E+01    0.338E+01
DAV:  14    -0.669286311488E+03   -0.16650E+01   -0.14941E+01 26772   0.252E+01    0.278E+01
DAV:  15    -0.668032750652E+03    0.12536E+01   -0.33058E+00 23772   0.665E+00    0.263E+01
DAV:  16    -0.667981786361E+03    0.50964E-01   -0.74214E-01 27380   0.366E+00    0.250E+01
DAV:  17    -0.666836068840E+03    0.11457E+01   -0.11023E+00 25372   0.384E+00    0.221E+01
DAV:  18    -0.664756491905E+03    0.20796E+01   -0.21071E+01 25716   0.168E+01    0.125E+01
DAV:  19    -0.665631204763E+03   -0.87471E+00   -0.20254E+00 26084   0.746E+00    0.124E+01
DAV:  20    -0.665686803988E+03   -0.55599E-01   -0.31416E-01 29463   0.347E+00    0.120E+01
DAV:  21    -0.665785848014E+03   -0.99044E-01   -0.33837E-01 27396   0.363E+00    0.984E+00
DAV:  22    -0.665570367644E+03    0.21548E+00   -0.16959E-01 24716   0.328E+00    0.874E+00
DAV:  23    -0.665130825108E+03    0.43954E+00   -0.17090E-01 25556   0.345E+00    0.736E+00
DAV:  24    -0.664685826810E+03    0.44500E+00   -0.27125E-01 26516   0.445E+00    0.536E+00
DAV:  25    -0.664489845551E+03    0.19598E+00   -0.17976E-01 27351   0.283E+00    0.436E+00
DAV:  26    -0.664442812899E+03    0.47033E-01   -0.29839E-02 28980   0.910E-01    0.385E+00
DAV:  27    -0.664440514583E+03    0.22983E-02   -0.23292E-02 23187   0.912E-01    0.399E+00
DAV:  28    -0.664373031597E+03    0.67483E-01   -0.81053E-02 28140   0.135E+00    0.299E+00
DAV:  29    -0.664366012897E+03    0.70187E-02   -0.10461E-02 23633   0.439E-01    0.269E+00
DAV:  30    -0.664365965311E+03    0.47586E-04   -0.15398E-03 24588   0.162E-01    0.266E+00
DAV:  31    -0.664378524414E+03   -0.12559E-01   -0.88428E-03 28189   0.496E-01    0.287E+00
DAV:  32    -0.664327790348E+03    0.50734E-01   -0.10689E-01 28268   0.164E+00    0.159E+00
DAV:  33    -0.664328147494E+03   -0.35715E-03   -0.12525E-01 26554   0.187E+00    0.154E+00
DAV:  34    -0.664337522619E+03   -0.93751E-02   -0.18233E-02 27076   0.607E-01    0.200E+00
DAV:  35    -0.664327127352E+03    0.10395E-01   -0.46381E-03 23712   0.384E-01    0.172E+00
DAV:  36    -0.664325430087E+03    0.16973E-02   -0.17811E-03 28780   0.197E-01    0.157E+00
DAV:  37    -0.664322819479E+03    0.26106E-02   -0.13851E-03 25371   0.120E-01    0.147E+00
DAV:  38    -0.664320469475E+03    0.23500E-02   -0.16424E-02 28300   0.628E-01    0.118E+00
DAV:  39    -0.664313011232E+03    0.74582E-02   -0.33477E-02 29818   0.586E-01    0.665E-01
DAV:  40    -0.664315077293E+03   -0.20661E-02   -0.34660E-03 23452   0.243E-01    0.562E-01
DAV:  41    -0.664315004005E+03    0.73287E-04   -0.89610E-03 24674   0.462E-01    0.487E-01
DAV:  42    -0.664314406033E+03    0.59797E-03   -0.11012E-02 24268   0.554E-01    0.298E-01
DAV:  43    -0.664314639805E+03   -0.23377E-03   -0.13306E-03 25540   0.188E-01    0.287E-01
DAV:  44    -0.664314610872E+03    0.28933E-04   -0.13474E-04 23119   0.615E-02    0.279E-01
DAV:  45    -0.664314605984E+03    0.48880E-05   -0.11186E-04 13716   0.597E-02    0.284E-01
DAV:  46    -0.664314025621E+03    0.58036E-03   -0.89667E-04 24252   0.136E-01    0.204E-01
DAV:  47    -0.664314219004E+03   -0.19338E-03   -0.16555E-04 23306   0.616E-02    0.219E-01
DAV:  48    -0.664314056766E+03    0.16224E-03   -0.75178E-05 13892   0.541E-02    0.177E-01
DAV:  49    -0.664314124660E+03   -0.67894E-04   -0.54294E-05 18623   0.319E-02    0.180E-01
DAV:  50    -0.664314016765E+03    0.10789E-03   -0.10088E-04 20668   0.660E-02    0.140E-01
DAV:  51    -0.664313997898E+03    0.18867E-04   -0.11208E-05 10346   0.247E-02    0.127E-01
DAV:  52    -0.664314006427E+03   -0.85290E-05   -0.97900E-06 10364   0.241E-02    0.128E-01
DAV:  53    -0.664313952161E+03    0.54266E-04   -0.22665E-05  9923   0.281E-02    0.102E-01
DAV:  54    -0.664313891840E+03    0.60322E-04   -0.83951E-05 12292   0.322E-02    0.563E-02
DAV:  55    -0.664313899584E+03   -0.77445E-05   -0.25375E-05 15587   0.173E-02    0.457E-02
DAV:  56    -0.664313898831E+03    0.75321E-06   -0.24716E-06  9540   0.107E-02
   1 F= -.66431390E+03 E0= -.66426496E+03  d E =-.978863E-01
```

Its density was then held while many empty bands were found on other meshes. ε₂ is the sum of the squared dipoles of all the vertical transitions at each energy, broadened by Gaussians of 0.2 eV, and ε₁ follows from it by the Kramers–Kronig relation. This treats electrons and holes as independent, so it has no excitons, no local fields and no transitions that need a phonon. These are the optical run's main settings.

```
ENCUT = 600
NBANDS = 213
ISMEAR = 0
SIGMA = 0.2
METAGGA = R2SCAN
LUSE_VDW = True
BPARAM = 11.95
CPARAM = 0.0093
ICHARG = 11
LOPTICS = True
OMEGAMAX = 120
NEDOS = 12001
CSHIFT = 0.01
```

#### Convergence

Bands cross the Fermi level, so there is no gap, and the free electrons screen light with a plasma energy ωp, which their velocities at the Fermi level set. The run has no spin. Magnetic order or a larger cell, which it doesn't allow, could open a gap. A run is complete up to its top band's lowest level, measured from the Fermi level, and VASP rounds the number of bands up to suit its processors.

On the 8×8×2 mesh VASP gives this tensor of ωp², in eV²:

```
 plasma frequency squared (from intraband transitions)
      30.775      -0.000      -0.000
       0.000      30.775      -0.000
      -0.000      -0.000       9.084
```

On the 9×9×2 mesh VASP gives this tensor of ωp², in eV²:

```
 plasma frequency squared (from intraband transitions)
      36.192      -0.000      -0.000
       0.000      36.192      -0.000
      -0.000      -0.000       7.886
```

On the 10×10×2 mesh VASP gives this tensor of ωp², in eV²:

```
 plasma frequency squared (from intraband transitions)
      57.313      -0.000      -0.000
      -0.000      57.313      -0.000
      -0.000      -0.000       7.355
```

| Mesh | Distinct points | Bands | Complete to (eV) | ωp² along x (eV²) | Along y | Along z |
| --- | --- | --- | --- | --- | --- | --- |
| 8×8×2 | 37 | 216 | 21.66 | 30.77 | 30.77 | 9.08 |
| 9×9×2 | 50 | 216 | 21.72 | 36.19 | 36.19 | 7.89 |
| 10×10×2 | 56 | 224 | 23.67 | 57.31 | 57.31 | 7.36 |

A metal's sums are rough, so the meshes are averaged. The free electrons add −ωp² / (ω (ω + iγ)) to the tensor, with an assumed damping γ of 0.1 eV. VASP's mean ωp² is 30.321 eV², whose root is 5.51 eV.

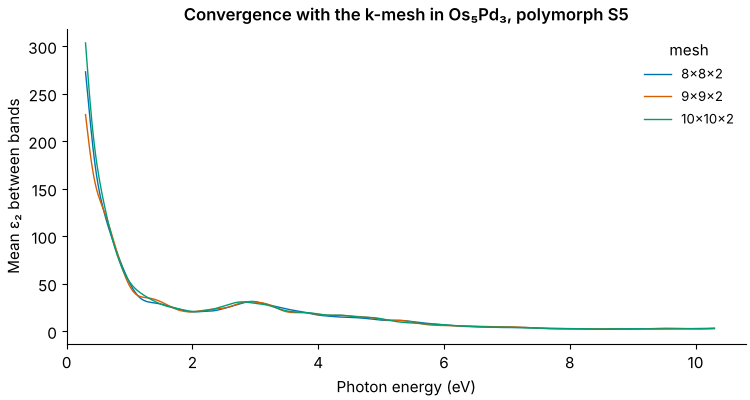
The mean ε₂ of transitions between bands on each k-mesh, as calculated, with no shift and no further smoothing.

#### The spectrum

 These are rows of VASP's imaginary part, every 0.1 eV and then every 0.5, on the 10×10×2 mesh, which has only the transitions between bands.

```
  frequency dependent IMAGINARY DIELECTRIC FUNCTION (independent particle, no local field effects) density-density
     E(ev)      X         Y         Z
    0.100000  240.781013  240.781013  346.187338
    0.200000  298.019750  298.019750  497.224731
    0.300000  226.088835  226.088835  458.577289
    0.400000  150.542684  150.542684  362.406477
    0.500000  105.899246  105.899246  291.266082
    0.600000   78.204040   78.204040  241.425483
    0.700000   59.876837   59.876837  192.164891
    0.800000   49.006477   49.006477  144.633178
    0.900000   42.313825   42.313825  106.930772
    1.000000   37.377143   37.377143   81.449921
    1.100000   33.037918   33.037918   67.150396
    1.200000   28.675105   28.675105   60.333993
    1.300000   24.824486   24.824486   55.732699
    1.400000   22.241131   22.241131   50.233539
    1.500000   20.984968   20.984968   43.739940
    1.600000   20.817912   20.817912   37.253370
    1.700000   21.183898   21.183898   31.747079
    1.800000   21.230642   21.230642   27.484258
    1.900000   20.780891   20.780891   24.123480
    2.000000   20.586591   20.586591   21.734164
    2.100000   21.079029   21.079029   20.581438
    2.200000   22.118625   22.118625   20.517757
    2.300000   23.779400   23.779400   21.099815
    2.400000   26.036843   26.036843   21.847604
    2.500000   28.656834   28.656834   22.506554
    2.600000   31.513465   31.513465   23.076756
    2.700000   33.820181   33.820181   23.595482
    2.800000   34.437442   34.437442   23.996180
    2.900000   33.439072   33.439072   24.237567
    3.000000   31.899662   31.899662   24.516904
    3.100000   30.425927   30.425927   24.944849
    3.200000   28.601857   28.601857   25.076293
    3.300000   26.076886   26.076886   24.278232
    3.400000   23.572620   23.572620   22.480338
    3.500000   22.083415   22.083415   20.264090
    3.600000   21.687770   21.687770   18.313012
    3.700000   21.739990   21.739990   16.961154
    3.800000   21.653816   21.653816   16.136794
    3.900000   21.027849   21.027849   15.527644
    4.000000   19.852307   19.852307   14.856584
    4.100000   18.789575   18.789575   14.218536
    4.200000   18.432830   18.432830   13.951087
    4.300000   18.560898   18.560898   13.895784
    4.400000   18.450614   18.450614   13.463059
    4.500000   17.719160   17.719160   12.705643
    4.600000   16.752291   16.752291   12.301603
    4.700000   16.021985   16.021985   12.573988
    4.800000   15.400312   15.400312   13.227479
    4.900000   14.510986   14.510986   13.691118
    5.000000   13.175562   13.175562   13.523826
    5.100000   11.577892   11.577892   12.722355
    5.200000   10.128743   10.128743   11.760239
    5.300000    9.016861    9.016861   11.220112
    5.400000    8.167355    8.167355   11.151611
    5.500000    7.574245    7.574245   11.015302
    5.600000    7.298853    7.298853   10.492596
    5.700000    7.235227    7.235227    9.787261
    5.800000    7.169481    7.169481    9.063757
    5.900000    6.966350    6.966350    8.273956
    6.000000    6.600655    6.600655    7.432969
    6.100000    6.164810    6.164810    6.670655
    6.200000    5.826101    5.826101    6.063225
    6.300000    5.646636    5.646636    5.545812
    6.400000    5.492708    5.492708    5.041488
    6.500000    5.243693    5.243693    4.589774
    6.600000    4.967182    4.967182    4.294490
    6.700000    4.754573    4.754573    4.213403
    6.800000    4.602566    4.602566    4.287990
    6.900000    4.501234    4.501234    4.336728
    7.000000    4.412940    4.412940    4.208751
    7.100000    4.252413    4.252413    3.948945
    7.200000    4.002179    4.002179    3.696129
    7.300000    3.725057    3.725057    3.513201
    7.400000    3.495916    3.495916    3.386117
    7.500000    3.350814    3.350814    3.278231
    7.600000    3.268271    3.268271    3.163470
    7.700000    3.184607    3.184607    3.039186
    7.800000    3.040383    3.040383    2.907512
    7.900000    2.866611    2.866611    2.787161
    8.000000    2.733362    2.733362    2.736368
    8.100000    2.628681    2.628681    2.770086
    8.200000    2.502409    2.502409    2.805578
    8.300000    2.372083    2.372083    2.770089
    8.400000    2.314165    2.314165    2.676962
    8.500000    2.360194    2.360194    2.578427
    8.600000    2.456802    2.456802    2.515326
    8.700000    2.563355    2.563355    2.500447
    8.800000    2.692066    2.692066    2.524665
    8.900000    2.803595    2.803595    2.591248
    9.000000    2.813573    2.813573    2.718402
    9.100000    2.708110    2.708110    2.871189
    9.200000    2.544784    2.544784    2.950626
    9.300000    2.389706    2.389706    2.930475
    9.400000    2.291847    2.291847    2.920856
    9.500000    2.280849    2.280849    2.969114
    9.600000    2.360413    2.360413    2.958860
    9.700000    2.498453    2.498453    2.831129
    9.800000    2.635520    2.635520    2.692751
    9.900000    2.748142    2.748142    2.649431
   10.000000    2.871129    2.871129    2.705601
   10.100000    3.019408    3.019408    2.834046
   10.200000    3.176088    3.176088    3.014744
   10.300000    3.310375    3.310375    3.204070
   10.500000    3.267299    3.267299    3.336855
   11.000000    3.333196    3.333196    3.498686
   11.500000    3.454123    3.454123    3.013140
   12.000000    2.749415    2.749415    3.213782
   12.500000    2.580455    2.580455    2.963561
   13.000000    2.754871    2.754871    2.783005
   13.500000    2.319973    2.319973    2.644140
   14.000000    2.316288    2.316288    2.432811
   14.500000    2.227754    2.227754    2.598457
   15.000000    2.364309    2.364309    2.592473
   15.500000    2.084387    2.084387    2.592512
   16.000000    2.117030    2.117030    2.516902
   16.500000    2.197212    2.197212    3.316525
   17.000000    2.572656    2.572656    2.862441
   17.500000    3.402934    3.402934    3.277206
   18.000000    3.802350    3.802350    3.800413
   18.500000    3.991823    3.991823    2.994957
   19.000000    3.646348    3.646348    3.161076
   19.500000    3.899414    3.899414    3.366943
   20.000000    3.543414    3.543414    3.282045
   20.500000    3.055830    3.055830    2.893192
   21.000000    2.635801    2.635801    2.510609
   21.500000    2.152072    2.152072    2.363291
```

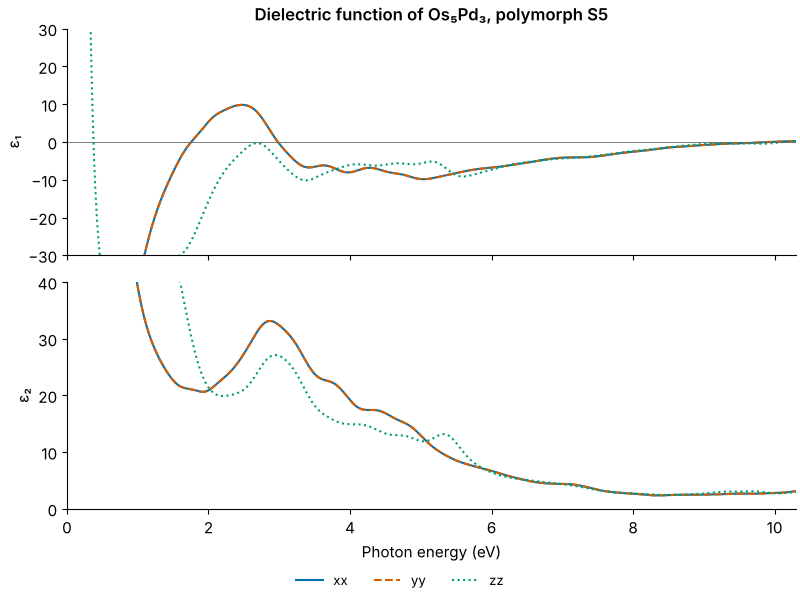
The real (top) and imaginary (bottom) diagonal parts of the dielectric tensor from independent transitions in r²SCAN+rVV10, with the free electrons' term. It is drawn from 0.1 eV, with the scales cut.

The table gives the tensor that results, in the axes above, each value as a mean over 0.02 eV. The complex index is n + ik = √ε, the absorption coefficient is α = 4πk/λ, and the reflectance face on is |(√ε − 1)/(√ε + 1)|². In the table n, k and α are those of the mean of the tensor's diagonal, and R is the mean over its three principal polarisations.

| Energy (eV) | ε₁ xx | ε₁ yy | ε₁ zz | ε₂ xx | ε₂ yy | ε₂ zz | n | k | α (1/µm) | R (%) |
| --- | --- | --- | --- | --- | --- | --- | --- | --- | --- | --- |
| 0.2 | -693.93 | -693.93 | 220.39 | 629.47 | 629.47 | 580.55 | 12.982 | 23.616 | 47.87 | 92.8 |
| 0.3 | -374.16 | -374.16 | 66.64 | 310.86 | 310.87 | 486.29 | 10.159 | 18.178 | 55.27 | 91.8 |
| 0.4 | -235.77 | -235.77 | -12.06 | 182.39 | 182.39 | 370.28 | 8.127 | 15.075 | 61.12 | 90.7 |
| 0.5 | -158.35 | -158.35 | -36.46 | 121.12 | 121.12 | 293.68 | 6.936 | 12.878 | 65.26 | 89.5 |
| 0.6 | -112.08 | -112.08 | -57.96 | 87.98 | 87.98 | 247.59 | 6.148 | 11.482 | 69.83 | 88.3 |
| 0.7 | -81.82 | -81.82 | -80.98 | 68.19 | 68.19 | 201.57 | 5.363 | 10.502 | 74.51 | 87.1 |
| 0.8 | -61.83 | -61.83 | -90.33 | 56.10 | 56.10 | 152.64 | 4.592 | 9.613 | 77.95 | 85.8 |
| 0.9 | -48.69 | -48.69 | -84.91 | 46.99 | 46.99 | 111.45 | 3.923 | 8.727 | 79.60 | 84.4 |
| 1.0 | -38.44 | -38.44 | -71.69 | 39.17 | 39.17 | 81.92 | 3.415 | 7.822 | 79.28 | 82.7 |
| 1.1 | -29.59 | -29.59 | -55.95 | 33.36 | 33.36 | 63.75 | 3.133 | 6.942 | 77.39 | 80.3 |
| 1.2 | -22.38 | -22.38 | -42.50 | 29.44 | 29.44 | 55.27 | 3.066 | 6.204 | 75.46 | 77.1 |
| 1.3 | -16.68 | -16.68 | -34.48 | 26.61 | 26.61 | 52.04 | 3.093 | 5.673 | 74.74 | 73.8 |
| 1.4 | -12.03 | -12.03 | -31.27 | 24.40 | 24.40 | 49.56 | 3.096 | 5.294 | 75.13 | 70.9 |
| 1.5 | -7.97 | -7.97 | -30.53 | 22.67 | 22.67 | 45.67 | 3.048 | 4.978 | 75.67 | 68.0 |
| 1.6 | -4.32 | -4.32 | -29.96 | 21.60 | 21.60 | 40.03 | 2.976 | 4.661 | 75.58 | 65.3 |
| 1.7 | -1.33 | -1.33 | -28.00 | 21.21 | 21.21 | 33.67 | 2.926 | 4.334 | 74.67 | 63.1 |
| 1.8 | 0.94 | 0.94 | -24.48 | 20.96 | 20.96 | 28.05 | 2.913 | 4.003 | 73.03 | 61.4 |
| 1.9 | 3.09 | 3.09 | -20.12 | 20.65 | 20.65 | 23.92 | 2.965 | 3.666 | 70.59 | 59.4 |
| 2.0 | 5.36 | 5.36 | -15.68 | 20.89 | 20.89 | 21.41 | 3.121 | 3.375 | 68.42 | 57.6 |
| 2.1 | 7.11 | 7.11 | -11.72 | 21.85 | 21.85 | 20.22 | 3.328 | 3.200 | 68.12 | 56.4 |
| 2.2 | 8.20 | 8.20 | -8.49 | 22.93 | 22.93 | 19.89 | 3.515 | 3.118 | 69.52 | 55.5 |
| 2.3 | 9.06 | 9.06 | -5.99 | 24.06 | 24.06 | 20.02 | 3.682 | 3.084 | 71.90 | 55.0 |
| 2.4 | 9.68 | 9.68 | -3.96 | 25.52 | 25.52 | 20.37 | 3.839 | 3.100 | 75.41 | 54.9 |
| 2.5 | 9.80 | 9.80 | -2.17 | 27.34 | 27.34 | 21.03 | 3.981 | 3.169 | 80.30 | 55.2 |
| 2.6 | 9.23 | 9.23 | -0.77 | 29.41 | 29.41 | 22.33 | 4.098 | 3.301 | 86.98 | 56.1 |
| 2.7 | 7.67 | 7.67 | -0.30 | 31.47 | 31.47 | 24.22 | 4.153 | 3.498 | 95.72 | 57.5 |
| 2.8 | 5.11 | 5.11 | -1.13 | 32.86 | 32.86 | 26.03 | 4.109 | 3.721 | 105.61 | 59.0 |
| 2.9 | 2.17 | 2.17 | -2.94 | 33.09 | 33.09 | 27.02 | 3.971 | 3.912 | 114.98 | 60.5 |
| 3.0 | -0.46 | -0.46 | -5.04 | 32.38 | 32.38 | 26.98 | 3.785 | 4.040 | 122.83 | 61.6 |
| 3.1 | -2.65 | -2.65 | -7.00 | 31.24 | 31.24 | 26.14 | 3.586 | 4.118 | 129.39 | 62.4 |
| 3.2 | -4.59 | -4.59 | -8.68 | 29.75 | 29.75 | 24.65 | 3.371 | 4.161 | 134.94 | 63.2 |
| 3.3 | -6.08 | -6.08 | -9.85 | 27.75 | 27.75 | 22.56 | 3.138 | 4.146 | 138.66 | 63.6 |
| 3.4 | -6.73 | -6.73 | -10.12 | 25.55 | 25.55 | 20.18 | 2.929 | 4.055 | 139.75 | 63.5 |
| 3.5 | -6.57 | -6.57 | -9.52 | 23.79 | 23.79 | 18.18 | 2.796 | 3.921 | 139.08 | 62.8 |
| 3.6 | -6.22 | -6.22 | -8.62 | 22.89 | 22.89 | 16.92 | 2.741 | 3.812 | 139.10 | 61.9 |
| 3.7 | -6.39 | -6.39 | -7.88 | 22.51 | 22.51 | 16.11 | 2.704 | 3.768 | 141.29 | 61.5 |
| 3.8 | -7.13 | -7.13 | -7.22 | 21.91 | 21.91 | 15.46 | 2.632 | 3.754 | 144.57 | 61.5 |
| 3.9 | -7.88 | -7.88 | -6.57 | 20.69 | 20.69 | 15.04 | 2.529 | 3.719 | 147.02 | 61.5 |
| 4.0 | -8.04 | -8.04 | -6.08 | 19.17 | 19.17 | 14.91 | 2.434 | 3.648 | 147.89 | 61.1 |
| 4.1 | -7.58 | -7.58 | -5.91 | 17.98 | 17.98 | 14.90 | 2.380 | 3.562 | 148.01 | 60.4 |
| 4.2 | -7.00 | -7.00 | -6.01 | 17.47 | 17.47 | 14.77 | 2.366 | 3.502 | 149.09 | 59.9 |
| 4.3 | -6.85 | -6.85 | -6.20 | 17.43 | 17.43 | 14.39 | 2.353 | 3.488 | 152.03 | 59.8 |
| 4.4 | -7.22 | -7.22 | -6.25 | 17.33 | 17.33 | 13.82 | 2.310 | 3.498 | 155.99 | 60.1 |
| 4.5 | -7.79 | -7.79 | -6.04 | 16.86 | 16.86 | 13.29 | 2.241 | 3.496 | 159.47 | 60.5 |
| 4.6 | -8.18 | -8.18 | -5.74 | 16.16 | 16.16 | 13.03 | 2.174 | 3.477 | 162.12 | 60.6 |
| 4.7 | -8.46 | -8.46 | -5.64 | 15.56 | 15.56 | 12.97 | 2.120 | 3.466 | 165.13 | 60.8 |
| 4.8 | -8.91 | -8.91 | -5.80 | 14.97 | 14.97 | 12.81 | 2.051 | 3.476 | 169.09 | 61.4 |
| 4.9 | -9.47 | -9.47 | -5.92 | 14.12 | 14.12 | 12.38 | 1.948 | 3.476 | 172.62 | 62.3 |
| 5.0 | -9.83 | -9.83 | -5.67 | 12.93 | 12.93 | 11.95 | 1.834 | 3.436 | 174.15 | 62.8 |
| 5.1 | -9.79 | -9.79 | -5.26 | 11.68 | 11.68 | 12.01 | 1.750 | 3.368 | 174.09 | 62.9 |
| 5.2 | -9.46 | -9.46 | -5.29 | 10.63 | 10.63 | 12.61 | 1.704 | 3.312 | 174.57 | 63.0 |
| 5.3 | -9.05 | -9.05 | -6.18 | 9.81 | 9.81 | 13.15 | 1.658 | 3.293 | 176.90 | 63.5 |
| 5.4 | -8.65 | -8.65 | -7.63 | 9.11 | 9.11 | 12.87 | 1.577 | 3.286 | 179.87 | 64.3 |
| 5.5 | -8.23 | -8.23 | -8.80 | 8.53 | 8.53 | 11.63 | 1.470 | 3.253 | 181.32 | 65.0 |
| 5.6 | -7.82 | -7.82 | -9.15 | 8.06 | 8.06 | 10.02 | 1.369 | 3.184 | 180.73 | 65.2 |
| 5.7 | -7.48 | -7.48 | -8.86 | 7.69 | 7.69 | 8.66 | 1.292 | 3.100 | 179.10 | 65.2 |
| 5.8 | -7.19 | -7.19 | -8.37 | 7.35 | 7.35 | 7.70 | 1.237 | 3.019 | 177.47 | 64.9 |
| 5.9 | -6.97 | -6.97 | -7.86 | 7.03 | 7.03 | 6.98 | 1.190 | 2.946 | 176.19 | 64.6 |
| 6.0 | -6.78 | -6.78 | -7.35 | 6.69 | 6.69 | 6.40 | 1.145 | 2.878 | 175.01 | 64.5 |
| 6.1 | -6.59 | -6.59 | -6.83 | 6.29 | 6.29 | 5.96 | 1.101 | 2.807 | 173.55 | 64.2 |
| 6.2 | -6.33 | -6.33 | -6.36 | 5.91 | 5.91 | 5.65 | 1.065 | 2.734 | 171.80 | 63.7 |
| 6.3 | -6.05 | -6.05 | -5.96 | 5.58 | 5.58 | 5.41 | 1.037 | 2.664 | 170.08 | 63.1 |
| 6.4 | -5.78 | -5.78 | -5.61 | 5.28 | 5.28 | 5.23 | 1.012 | 2.598 | 168.55 | 62.5 |
| 6.5 | -5.50 | -5.50 | -5.32 | 4.98 | 4.98 | 5.07 | 0.988 | 2.533 | 166.88 | 61.9 |
| 6.6 | -5.16 | -5.16 | -5.09 | 4.73 | 4.73 | 4.92 | 0.971 | 2.466 | 164.96 | 61.0 |
| 6.7 | -4.84 | -4.84 | -4.87 | 4.56 | 4.56 | 4.76 | 0.963 | 2.403 | 163.17 | 60.0 |
| 6.8 | -4.55 | -4.55 | -4.67 | 4.46 | 4.46 | 4.62 | 0.961 | 2.348 | 161.81 | 58.9 |
| 6.9 | -4.31 | -4.31 | -4.50 | 4.40 | 4.40 | 4.49 | 0.962 | 2.302 | 161.01 | 57.9 |
| 7.0 | -4.15 | -4.15 | -4.37 | 4.38 | 4.38 | 4.34 | 0.962 | 2.269 | 160.98 | 57.2 |
| 7.1 | -4.09 | -4.09 | -4.25 | 4.34 | 4.34 | 4.17 | 0.952 | 2.247 | 161.70 | 57.0 |
| 7.2 | -4.09 | -4.09 | -4.13 | 4.20 | 4.20 | 3.98 | 0.926 | 2.228 | 162.59 | 57.3 |
| 7.3 | -4.08 | -4.08 | -4.00 | 3.96 | 3.96 | 3.75 | 0.885 | 2.199 | 162.73 | 57.8 |
| 7.4 | -3.99 | -3.99 | -3.83 | 3.66 | 3.66 | 3.51 | 0.838 | 2.154 | 161.54 | 58.2 |
| 7.5 | -3.80 | -3.80 | -3.61 | 3.35 | 3.35 | 3.28 | 0.796 | 2.091 | 158.97 | 58.1 |
| 7.6 | -3.54 | -3.54 | -3.37 | 3.11 | 3.11 | 3.09 | 0.768 | 2.019 | 155.49 | 57.3 |
| 7.7 | -3.27 | -3.27 | -3.11 | 2.94 | 2.94 | 2.94 | 0.755 | 1.946 | 151.84 | 56.0 |
| 7.8 | -3.01 | -3.01 | -2.85 | 2.82 | 2.82 | 2.82 | 0.752 | 1.877 | 148.41 | 54.4 |
| 7.9 | -2.78 | -2.78 | -2.61 | 2.73 | 2.73 | 2.75 | 0.755 | 1.815 | 145.32 | 52.6 |
| 8.0 | -2.58 | -2.58 | -2.40 | 2.66 | 2.66 | 2.70 | 0.759 | 1.760 | 142.71 | 51.0 |
| 8.1 | -2.40 | -2.40 | -2.22 | 2.56 | 2.56 | 2.65 | 0.759 | 1.708 | 140.22 | 49.5 |
| 8.2 | -2.20 | -2.20 | -2.04 | 2.45 | 2.45 | 2.58 | 0.755 | 1.648 | 136.97 | 47.9 |
| 8.3 | -1.94 | -1.94 | -1.84 | 2.36 | 2.36 | 2.49 | 0.762 | 1.577 | 132.67 | 45.5 |
| 8.4 | -1.67 | -1.67 | -1.61 | 2.36 | 2.36 | 2.44 | 0.790 | 1.509 | 128.45 | 42.3 |
| 8.5 | -1.47 | -1.47 | -1.39 | 2.41 | 2.41 | 2.43 | 0.829 | 1.459 | 125.71 | 39.4 |
| 8.6 | -1.34 | -1.34 | -1.18 | 2.45 | 2.45 | 2.45 | 0.861 | 1.424 | 124.13 | 37.3 |
| 8.7 | -1.22 | -1.22 | -0.99 | 2.45 | 2.45 | 2.49 | 0.886 | 1.389 | 122.50 | 35.4 |
| 8.8 | -1.08 | -1.08 | -0.83 | 2.44 | 2.44 | 2.54 | 0.914 | 1.352 | 120.63 | 33.5 |
| 8.9 | -0.93 | -0.93 | -0.67 | 2.45 | 2.45 | 2.59 | 0.948 | 1.320 | 119.03 | 31.6 |
| 9.0 | -0.80 | -0.80 | -0.51 | 2.48 | 2.48 | 2.69 | 0.985 | 1.294 | 118.06 | 29.9 |
| 9.1 | -0.69 | -0.69 | -0.41 | 2.51 | 2.51 | 2.83 | 1.022 | 1.280 | 118.02 | 28.8 |
| 9.2 | -0.57 | -0.57 | -0.40 | 2.54 | 2.54 | 2.96 | 1.052 | 1.273 | 118.70 | 28.0 |
| 9.3 | -0.47 | -0.47 | -0.42 | 2.58 | 2.58 | 3.01 | 1.074 | 1.268 | 119.53 | 27.3 |
| 9.4 | -0.40 | -0.40 | -0.40 | 2.64 | 2.64 | 3.00 | 1.093 | 1.263 | 120.31 | 26.8 |
| 9.5 | -0.36 | -0.36 | -0.36 | 2.67 | 2.67 | 3.03 | 1.108 | 1.259 | 121.18 | 26.5 |
| 9.6 | -0.30 | -0.30 | -0.36 | 2.66 | 2.66 | 3.09 | 1.118 | 1.254 | 121.98 | 26.2 |
| 9.7 | -0.21 | -0.21 | -0.42 | 2.65 | 2.65 | 3.09 | 1.125 | 1.244 | 122.29 | 25.7 |
| 9.8 | -0.11 | -0.11 | -0.47 | 2.68 | 2.68 | 3.00 | 1.133 | 1.229 | 122.07 | 25.2 |
| 9.9 | -0.02 | -0.02 | -0.42 | 2.73 | 2.73 | 2.85 | 1.144 | 1.209 | 121.36 | 24.5 |
| 10.0 | 0.05 | 0.05 | -0.26 | 2.77 | 2.77 | 2.74 | 1.163 | 1.186 | 120.16 | 23.6 |
| 10.1 | 0.15 | 0.15 | -0.06 | 2.83 | 2.83 | 2.73 | 1.199 | 1.165 | 119.30 | 22.6 |
| 10.2 | 0.23 | 0.23 | 0.11 | 2.94 | 2.94 | 2.83 | 1.245 | 1.167 | 120.64 | 22.2 |
| 10.5 | 0.09 | 0.09 | 0.11 | 3.18 | 3.18 | 3.13 | 1.277 | 1.238 | 131.74 | 24.0 |
| 11.0 | 0.20 | 0.20 | 0.36 | 3.13 | 3.13 | 3.18 | 1.305 | 1.205 | 134.38 | 22.9 |
| 11.5 | -0.23 | -0.23 | -0.11 | 3.61 | 3.61 | 3.55 | 1.304 | 1.376 | 160.37 | 27.6 |
| 12.0 | -0.58 | -0.58 | -0.41 | 2.82 | 2.82 | 3.01 | 1.097 | 1.315 | 159.91 | 28.4 |
| 12.5 | -0.18 | -0.18 | -0.06 | 2.51 | 2.51 | 2.77 | 1.108 | 1.170 | 148.20 | 23.8 |
| 13.0 | -0.07 | -0.07 | 0.13 | 2.55 | 2.55 | 2.84 | 1.150 | 1.151 | 151.63 | 22.7 |
| 13.5 | 0.07 | 0.07 | -0.05 | 2.43 | 2.43 | 2.64 | 1.125 | 1.111 | 151.95 | 21.7 |
| 14.0 | 0.15 | 0.15 | 0.14 | 2.35 | 2.35 | 2.58 | 1.137 | 1.069 | 151.70 | 20.3 |
| 14.5 | 0.27 | 0.27 | 0.33 | 2.18 | 2.18 | 2.48 | 1.139 | 1.002 | 147.25 | 18.3 |
| 15.0 | 0.49 | 0.49 | 0.40 | 2.31 | 2.31 | 2.68 | 1.211 | 1.003 | 152.53 | 17.8 |
| 15.5 | 0.39 | 0.39 | 0.34 | 2.14 | 2.14 | 2.45 | 1.150 | 0.975 | 153.24 | 17.5 |
| 16.0 | 0.76 | 0.76 | 0.71 | 2.03 | 2.03 | 2.57 | 1.240 | 0.892 | 144.58 | 14.6 |
| 16.5 | 1.25 | 1.25 | 0.96 | 2.16 | 2.16 | 3.00 | 1.387 | 0.879 | 147.02 | 14.2 |
| 17.0 | 1.51 | 1.51 | 0.61 | 2.60 | 2.60 | 3.22 | 1.460 | 0.960 | 165.47 | 16.5 |
| 17.5 | 1.33 | 1.33 | 0.37 | 3.60 | 3.60 | 3.38 | 1.530 | 1.153 | 204.54 | 21.2 |
| 18.0 | 0.77 | 0.77 | -0.18 | 3.77 | 3.77 | 3.35 | 1.434 | 1.266 | 231.00 | 24.2 |
| 18.5 | 0.27 | 0.27 | -0.04 | 3.96 | 3.96 | 2.99 | 1.380 | 1.318 | 247.14 | 25.5 |
| 19.0 | -0.22 | -0.22 | -0.05 | 3.76 | 3.76 | 3.25 | 1.309 | 1.371 | 263.97 | 27.3 |
| 19.5 | -0.52 | -0.52 | -0.47 | 3.82 | 3.82 | 3.59 | 1.279 | 1.462 | 288.92 | 30.2 |
| 20.0 | -1.19 | -1.19 | -1.05 | 3.49 | 3.49 | 3.24 | 1.107 | 1.539 | 311.87 | 34.9 |
| 20.5 | -1.41 | -1.41 | -1.23 | 3.01 | 3.01 | 2.89 | 0.978 | 1.519 | 315.54 | 37.1 |
| 21.0 | -1.58 | -1.58 | -1.23 | 2.68 | 2.68 | 2.61 | 0.885 | 1.499 | 319.10 | 38.9 |
| 21.5 | -1.55 | -1.55 | -1.38 | 2.22 | 2.22 | 2.46 | 0.789 | 1.455 | 317.16 | 40.7 |

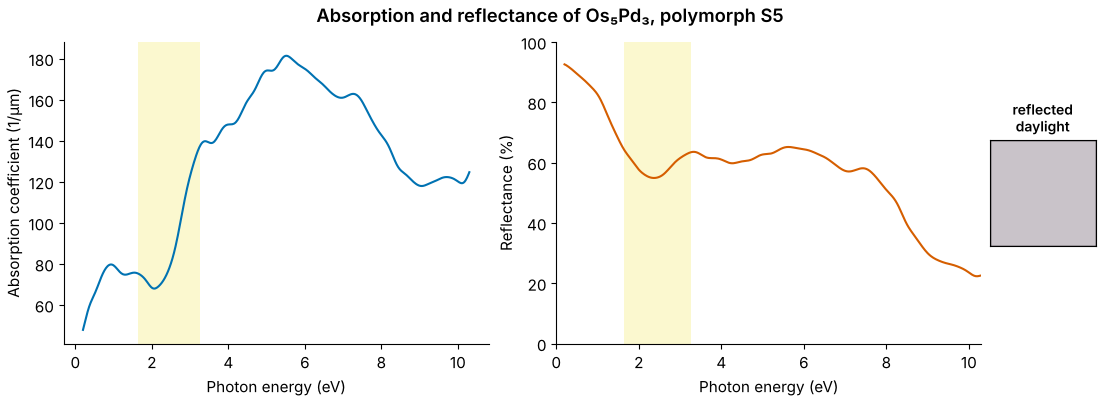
The absorption coefficient of the mean permittivity (left), and the reflectance face on as a mean over polarisations, smoothed by 0.05 eV (middle). Yellow marks the visible range. The square is the colour of reflected daylight.

Reflected daylight has the CIELAB coordinates L* 80, a* 3, b* -2, which is light grey.

These are the most prominent peaks of the mean ε₂ between bands below 10 eV, after smoothing by 0.1 eV.

| Energy (eV) | ε₂ |
| --- | --- |
| 2.90 | 30.48 |

#### Energy loss and films

A fast electron loses energy in proportion to −Im(1/ε), which peaks at a plasmon, where ε₁ passes through zero. A peak at which ε₁ stays far from zero comes from transitions between bands, and the main plasmon can lie above the range shown. Local fields, which are left out, move such peaks.

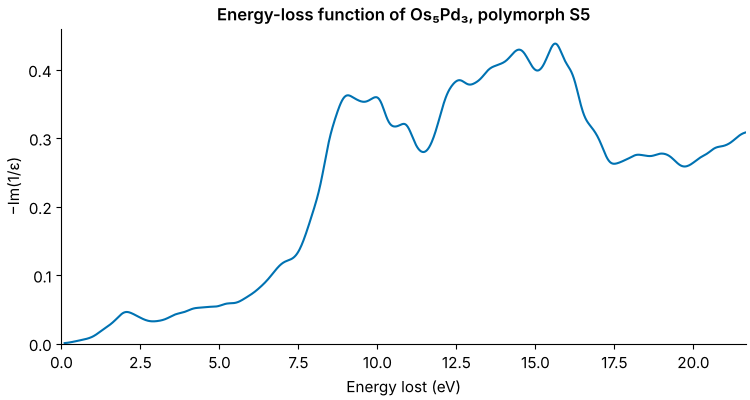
The loss function of the mean permittivity, as fast electrons would see it at small angles, smoothed by 0.1 eV.

| Peak (eV) | −Im(1/ε) | ε₁ there | ε₂ there |
| --- | --- | --- | --- |
| 9.06 | 0.36 | -0.63 | 2.59 |
| 15.62 | 0.44 | 0.46 | 2.16 |

A free-standing film of thickness d passes the share |(1 − r²) e^(iδ) / (1 − r² e^(2iδ))|² of the light, with r = (√ε − 1)/(√ε + 1) and δ = 2π √ε d/λ. The table gives it in %, for the mean permittivity.

| Wavelength (nm) | 5 nm | 20 nm | 50 nm |
| --- | --- | --- | --- |
| 193 | 41.7 | 3.6 | 0.0 |
| 248 | 26.8 | 1.8 | 0.0 |
| 355 | 24.3 | 2.4 | 0.0 |
| 405 | 21.1 | 2.3 | 0.1 |
| 486 | 29.3 | 5.3 | 0.5 |
| 589 | 40.6 | 9.1 | 1.3 |
| 656 | 42.6 | 9.3 | 1.2 |
| 1064 | 36.2 | 5.8 | 0.5 |
| 1550 | 24.0 | 2.9 | 0.2 |
| 2500 | 19.4 | 2.3 | 0.2 |

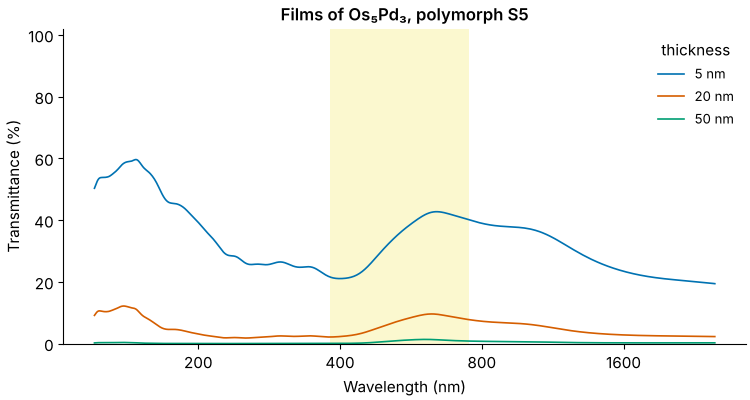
The transmittance of free-standing films of fine grains. Yellow marks the visible range.

#### Error bars

Each value was found again on each mesh alone. Its error bar is their standard deviation. The meshes are close to each other, and all have the same count along a₃, so that covers only part of the sampling's error, and not the smearing, the functional or the assumed damping.

|  | Value | 8×8×2 | 9×9×2 | 10×10×2 | ± |
| --- | --- | --- | --- | --- | --- |
| Plasma edge along x, where ε₁ first rises through zero (eV) | 1.76 | 1.58 | 1.67 | 2.01 | 0.23 |
| Plasma edge along y, where ε₁ first rises through zero (eV) | 1.76 | 1.58 | 1.67 | 2.01 | 0.23 |
| Plasma energy of the free electrons, as a root mean square (eV) | 5.51 | 4.85 | 5.17 | 6.38 | 0.80 |
| Least principal plasma energy (eV) | 2.85 | 3.01 | 2.81 | 2.71 | 0.15 |
| Greatest principal plasma energy (eV) | 6.44 | 5.55 | 6.02 | 7.57 | 1.06 |
| Reflectance at 193 nm (%) | 62.4 | 63.2 | 59.9 | 64.0 | 2.2 |
| Reflectance at 450 nm (%) | 58.3 | 57.0 | 57.9 | 60.3 | 1.7 |
| Reflectance at 589 nm (%) | 56.3 | 56.8 | 55.6 | 57.4 | 0.9 |
| Reflectance at 1550 nm (%) | 85.8 | 83.5 | 83.4 | 88.7 | 3.0 |

#### Limits

The filling is smeared by 0.2 eV, which lowers the plasma energy of a band not much wider than that. The error bars don't cover it.

Along an axis with only two k-points symmetry can cancel the velocity, so VASP's plasma energy along it is probably too low, and a value near zero isn't a result.

The plasma energy isn't converged with the k-mesh, and so neither is the infrared.

n, k, α, the loss function and the films use the plain mean of ε, which is rough wherever ε₁ has unlike signs along the axes.



Further known sources of error: the limited number of empty bands.

## Molecular dynamics of Os5Pd3, polymorph S5

Classical molecular dynamics in a learned interatomic potential, by velocity Verlet with stochastic rescaling of the velocities and of the cell, which sample the constant-temperature, constant-pressure ensemble. It asks whether the structure survives heat, where it melts, and how its atoms move. The nuclei are classical, which overstates the heat capacity and the expansion of light or stiffly bound atoms near room temperature, and understates their motion. The potential has no explicit electrons. The runs last tens of picoseconds in small boxes, so surviving them shows that nothing happens quickly, and says nothing of slow decomposition.

### The box

Relaxed again in the learned potential, the cell has 16 atoms, with a = 2.734, b = 2.734 and c = 35.230 Å, α = 87.8°, β = 87.8° and γ = 60.0°. Its volume is 14.238 Å³ per atom, the same as in r²SCAN+rVV10. This is the smallest cell with its shortest edges, and all directions below refer to it.

| Atom | Element | x | y | z |
| --- | --- | --- | --- | --- |
| 1 | Pd | 0.2332 | 0.2332 | 0.3004 |
| 2 | Pd | 0.1900 | 0.1900 | 0.4299 |
| 3 | Pd | 0.8784 | 0.8784 | 0.3648 |
| 4 | Pd | 0.5879 | 0.5879 | 0.2362 |
| 5 | Pd | 0.9427 | 0.9427 | 0.1718 |
| 6 | Pd | 0.6310 | 0.6310 | 0.1070 |
| 7 | Os | 0.4001 | 0.4001 | 0.7997 |
| 8 | Os | 0.6720 | 0.6720 | 0.9841 |
| 9 | Os | 0.3591 | 0.3591 | 0.9227 |
| 10 | Os | 0.7130 | 0.7130 | 0.8610 |
| 11 | Os | 0.4820 | 0.4820 | 0.5541 |
| 12 | Os | 0.7538 | 0.7538 | 0.7385 |
| 13 | Os | 0.4409 | 0.4409 | 0.6772 |
| 14 | Os | 0.7949 | 0.7949 | 0.6154 |
| 15 | Os | 0.8353 | 0.8353 | 0.4940 |
| 16 | Os | 0.3187 | 0.3187 | 0.0440 |

It was repeated 6×5×1 times, which gives 480 atoms and a box 11.8 Å wide at its narrowest. The time step was 3 fs, set by the lightest atom.

### Heating until it flows

Three independent runs began at 100 K and were heated at 20 K/ps at zero pressure, with the cell free to change size and shape. The first run's table has every element. Each row is a mean over 2 ps. An element's order is the projection of its 20 strongest Bragg amplitudes on those of the crystal at rest, Re Σ F(hkl) F₀(hkl)* / Σ |F₀(hkl)|². Vibration lowers it gently, and melting takes it to 0. Its move is the mean squared shift, in Å², of its atoms' mean positions since two rows before. The order counts as lost from where its mean over the atoms stays under 0.25, which sliding layers or turning groups can bring about too. The box flows from where every element's move stays over 1.5 Å².

| T (K) | Enthalpy (meV/atom) | V (Å³/atom) | Pd order | Os order | Mean order | Pd move | Os move |
| --- | --- | --- | --- | --- | --- | --- | --- |
| 120 | 0.0 | 14.271 | 0.99 | 1.00 | 1.00 | 0.00 | 0.00 |
| 160 | 10.8 | 14.288 | 0.99 | 0.99 | 0.99 | 0.00 | 0.00 |
| 199 | 20.7 | 14.295 | 0.99 | 0.99 | 0.99 | 0.00 | 0.00 |
| 239 | 31.6 | 14.300 | 0.99 | 0.99 | 0.99 | 0.00 | 0.00 |
| 279 | 41.8 | 14.331 | 0.98 | 0.99 | 0.99 | 0.00 | 0.00 |
| 319 | 52.7 | 14.336 | 0.98 | 0.99 | 0.99 | 0.00 | 0.00 |
| 358 | 63.1 | 14.343 | 0.98 | 0.99 | 0.98 | 0.00 | 0.00 |
| 398 | 73.6 | 14.365 | 0.98 | 0.99 | 0.98 | 0.00 | 0.00 |
| 438 | 82.8 | 14.356 | 0.97 | 0.99 | 0.98 | 0.00 | 0.00 |
| 478 | 92.0 | 14.378 | 0.97 | 0.98 | 0.98 | 0.00 | 0.00 |
| 518 | 102.3 | 14.400 | 0.97 | 0.98 | 0.97 | 0.00 | 0.00 |
| 557 | 117.0 | 14.407 | 0.96 | 0.98 | 0.97 | 0.00 | 0.00 |
| 597 | 125.7 | 14.421 | 0.97 | 0.98 | 0.97 | 0.00 | 0.00 |
| 637 | 135.3 | 14.439 | 0.96 | 0.98 | 0.97 | 0.00 | 0.00 |
| 677 | 142.5 | 14.458 | 0.96 | 0.98 | 0.97 | 0.00 | 0.00 |
| 716 | 157.2 | 14.456 | 0.96 | 0.98 | 0.97 | 0.00 | 0.00 |
| 756 | 172.0 | 14.482 | 0.95 | 0.98 | 0.97 | 0.00 | 0.00 |
| 796 | 183.7 | 14.468 | 0.95 | 0.97 | 0.96 | 0.00 | 0.00 |
| 836 | 190.6 | 14.498 | 0.95 | 0.97 | 0.96 | 0.00 | 0.00 |
| 876 | 200.4 | 14.524 | 0.95 | 0.97 | 0.96 | 0.00 | 0.00 |
| 915 | 210.4 | 14.535 | 0.94 | 0.97 | 0.96 | 0.00 | 0.00 |
| 955 | 220.7 | 14.540 | 0.93 | 0.97 | 0.95 | 0.00 | 0.00 |
| 995 | 230.0 | 14.542 | 0.94 | 0.97 | 0.96 | 0.00 | 0.00 |
| 1035 | 241.3 | 14.576 | 0.93 | 0.96 | 0.95 | 0.00 | 0.00 |
| 1074 | 259.4 | 14.593 | 0.92 | 0.96 | 0.94 | 0.00 | 0.00 |
| 1114 | 265.1 | 14.583 | 0.93 | 0.96 | 0.95 | 0.00 | 0.00 |
| 1154 | 280.7 | 14.623 | 0.91 | 0.96 | 0.94 | 0.00 | 0.00 |
| 1194 | 277.3 | 14.632 | 0.90 | 0.96 | 0.94 | 0.00 | 0.00 |
| 1234 | 292.4 | 14.649 | 0.90 | 0.95 | 0.93 | 0.00 | 0.00 |
| 1273 | 313.2 | 14.660 | 0.88 | 0.95 | 0.92 | 0.00 | 0.00 |
| 1313 | 316.8 | 14.662 | 0.88 | 0.95 | 0.92 | 0.01 | 0.00 |
| 1353 | 327.6 | 14.667 | 0.89 | 0.94 | 0.92 | 0.01 | 0.01 |
| 1393 | 340.2 | 14.697 | 0.90 | 0.95 | 0.93 | 0.01 | 0.00 |
| 1433 | 349.1 | 14.709 | 0.89 | 0.95 | 0.92 | 0.01 | 0.00 |
| 1472 | 366.6 | 14.730 | 0.89 | 0.95 | 0.93 | 0.01 | 0.00 |
| 1512 | 375.3 | 14.738 | 0.89 | 0.94 | 0.92 | 0.00 | 0.00 |
| 1552 | 387.5 | 14.779 | 0.88 | 0.94 | 0.92 | 0.01 | 0.00 |
| 1592 | 397.9 | 14.777 | 0.88 | 0.93 | 0.92 | 0.01 | 0.00 |
| 1631 | 400.0 | 14.775 | 0.88 | 0.94 | 0.92 | 0.01 | 0.00 |
| 1671 | 414.0 | 14.797 | 0.89 | 0.94 | 0.92 | 0.01 | 0.00 |
| 1711 | 439.0 | 14.796 | 0.87 | 0.94 | 0.91 | 0.01 | 0.00 |
| 1751 | 423.8 | 14.832 | 0.87 | 0.94 | 0.91 | 0.01 | 0.00 |
| 1791 | 460.9 | 14.884 | 0.84 | 0.93 | 0.90 | 0.00 | 0.00 |
| 1830 | 469.6 | 14.884 | 0.84 | 0.91 | 0.88 | 0.02 | 0.01 |
| 1870 | 480.3 | 14.894 | 0.84 | 0.93 | 0.90 | 0.01 | 0.00 |
| 1910 | 496.9 | 14.941 | 0.82 | 0.92 | 0.88 | 0.02 | 0.01 |
| 1950 | 518.5 | 14.966 | 0.79 | 0.92 | 0.87 | 0.01 | 0.00 |
| 1989 | 518.5 | 14.982 | 0.77 | 0.92 | 0.86 | 0.01 | 0.00 |
| 2029 | 541.5 | 15.014 | 0.79 | 0.91 | 0.86 | 0.01 | 0.00 |
| 2069 | 552.0 | 15.021 | 0.77 | 0.90 | 0.85 | 0.03 | 0.01 |
| 2109 | 559.0 | 15.020 | 0.77 | 0.89 | 0.84 | 0.02 | 0.00 |
| 2149 | 554.7 | 15.020 | 0.81 | 0.92 | 0.88 | 0.03 | 0.01 |
| 2188 | 560.6 | 14.994 | 0.83 | 0.91 | 0.88 | 0.02 | 0.01 |
| 2228 | 598.0 | 15.087 | 0.80 | 0.90 | 0.86 | 0.01 | 0.00 |
| 2268 | 616.1 | 15.114 | 0.77 | 0.90 | 0.85 | 0.01 | 0.01 |
| 2308 | 618.6 | 15.087 | 0.80 | 0.89 | 0.86 | 0.01 | 0.00 |
| 2347 | 633.1 | 15.144 | 0.72 | 0.88 | 0.82 | 0.07 | 0.01 |
| 2387 | 633.5 | 15.147 | 0.47 | 0.80 | 0.67 | 0.44 | 0.10 |
| 2427 | 668.1 | 15.258 | 0.39 | 0.75 | 0.62 | 0.23 | 0.05 |
| 2467 | 674.1 | 15.243 | 0.36 | 0.77 | 0.62 | 0.27 | 0.04 |
| 2507 | 683.9 | 15.229 | 0.34 | 0.75 | 0.59 | 0.79 | 0.13 |
| 2546 | 692.0 | 15.274 | 0.35 | 0.77 | 0.61 | 0.25 | 0.03 |
| 2586 | 686.7 | 15.208 | 0.34 | 0.68 | 0.55 | 0.05 | 0.01 |
| 2626 | 712.8 | 15.229 | 0.34 | 0.69 | 0.56 | 0.06 | 0.02 |
| 2666 | 728.2 | 15.303 | 0.40 | 0.74 | 0.61 | 0.04 | 0.01 |
| 2705 | 769.3 | 15.423 | 0.33 | 0.74 | 0.59 | 0.23 | 0.01 |
| 2745 | 817.7 | 15.625 | 0.13 | 0.67 | 0.47 | 1.90 | 0.10 |
| 2785 | 855.6 | 15.826 | 0.01 | 0.57 | 0.36 | 6.33 | 0.22 |
| 2825 | 869.9 | 15.865 | -0.03 | 0.53 | 0.32 | 10.93 | 0.07 |
| 2865 | 878.5 | 15.927 | 0.00 | 0.50 | 0.31 | 12.21 | 0.03 |
| 2904 | 877.3 | 15.966 | -0.02 | 0.33 | 0.20 | 13.56 | 0.18 |
| 2944 | 943.9 | 16.076 | -0.03 | 0.25 | 0.15 | 13.12 | 0.37 |
| 2984 | 938.7 | 15.977 | -0.02 | 0.32 | 0.19 | 12.94 | 0.01 |
| 3024 | 938.0 | 16.076 | -0.02 | 0.35 | 0.21 | 13.04 | 0.20 |
| 3064 | 910.8 | 15.920 | -0.02 | 0.41 | 0.25 | 11.84 | 0.08 |
| 3103 | 973.0 | 16.182 | 0.01 | 0.41 | 0.26 | 14.42 | 0.03 |
| 3143 | 976.3 | 16.129 | 0.02 | 0.54 | 0.34 | 15.31 | 0.08 |
| 3183 | 1010.2 | 16.153 | -0.01 | 0.55 | 0.34 | 18.04 | 0.10 |
| 3223 | 984.7 | 16.200 | 0.05 | 0.69 | 0.45 | 18.53 | 0.11 |
| 3262 | 1021.9 | 16.264 | 0.03 | 0.69 | 0.44 | 18.56 | 0.17 |
| 3302 | 1060.4 | 16.323 | 0.04 | 0.67 | 0.43 | 20.75 | 0.14 |
| 3342 | 1054.5 | 16.220 | 0.03 | 0.64 | 0.41 | 21.38 | 0.35 |
| 3382 | 1063.5 | 16.284 | 0.00 | 0.65 | 0.41 | 18.77 | 0.19 |
| 3422 | 1101.1 | 16.349 | 0.03 | 0.56 | 0.36 | 17.58 | 0.10 |
| 3461 | 1098.9 | 16.316 | 0.03 | 0.55 | 0.36 | 21.89 | 0.36 |
| 3501 | 1153.7 | 16.401 | 0.04 | 0.41 | 0.27 | 19.32 | 0.27 |
| 3541 | 1183.9 | 16.652 | 0.03 | 0.45 | 0.29 | 17.56 | 0.21 |
| 3581 | 1166.2 | 16.526 | 0.03 | 0.45 | 0.30 | 24.75 | 0.52 |
| 3620 | 1191.6 | 16.575 | 0.03 | 0.40 | 0.26 | 26.24 | 1.03 |
| 3660 | 1288.5 | 16.842 | 0.04 | 0.35 | 0.24 | 28.79 | 2.14 |
| 3700 | 1305.6 | 16.861 | 0.03 | 0.34 | 0.22 | 34.01 | 3.10 |
| 3740 | 1317.6 | 16.844 | 0.05 | 0.25 | 0.17 | 31.74 | 3.99 |
| 3780 | 1355.6 | 17.060 | 0.04 | 0.19 | 0.13 | 27.78 | 4.45 |
| 3819 | 1385.3 | 16.985 | 0.05 | 0.21 | 0.15 | 25.20 | 4.68 |

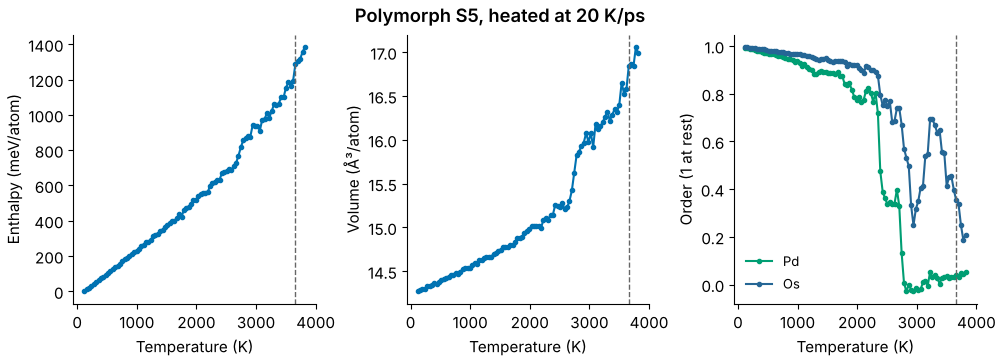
The enthalpy (from the first point), volume and each element's order as polymorph S5 is heated at 20 K/ps in the learned potential. The dashed line, at 3660 K, is where the order's mean over the atoms falls under 0.25 for good.

Heated at 20 K/ps, the crystal lost its order at about 3660 K and flowed from there. A perfect crystal with no surface superheats at this rate, so it would melt below where it flowed.

Another run, with the order's mean over the atoms, and the least move among the elements:

| T (K) | Enthalpy (meV/atom) | V (Å³/atom) | Mean order | Move |
| --- | --- | --- | --- | --- |
| 120 | 0.0 | 14.270 | 0.99 | 0.00 |
| 160 | 9.8 | 14.282 | 0.99 | 0.00 |
| 199 | 20.5 | 14.297 | 0.99 | 0.00 |
| 239 | 28.2 | 14.314 | 0.99 | 0.00 |
| 279 | 40.8 | 14.324 | 0.99 | 0.00 |
| 319 | 51.2 | 14.327 | 0.99 | 0.00 |
| 358 | 61.7 | 14.351 | 0.98 | 0.00 |
| 398 | 74.0 | 14.355 | 0.98 | 0.00 |
| 438 | 84.5 | 14.382 | 0.98 | 0.00 |
| 478 | 92.4 | 14.386 | 0.98 | 0.00 |
| 518 | 102.7 | 14.388 | 0.98 | 0.00 |
| 557 | 114.9 | 14.415 | 0.97 | 0.00 |
| 597 | 129.0 | 14.425 | 0.97 | 0.00 |
| 637 | 139.2 | 14.441 | 0.97 | 0.00 |
| 677 | 150.2 | 14.454 | 0.97 | 0.00 |
| 716 | 158.9 | 14.468 | 0.96 | 0.00 |
| 756 | 171.2 | 14.474 | 0.96 | 0.00 |
| 796 | 181.2 | 14.486 | 0.96 | 0.00 |
| 836 | 191.9 | 14.495 | 0.96 | 0.00 |
| 876 | 203.9 | 14.502 | 0.96 | 0.00 |
| 915 | 212.6 | 14.526 | 0.95 | 0.00 |
| 955 | 223.1 | 14.554 | 0.95 | 0.00 |
| 995 | 235.5 | 14.560 | 0.95 | 0.00 |
| 1035 | 246.3 | 14.568 | 0.95 | 0.00 |
| 1074 | 259.5 | 14.593 | 0.95 | 0.00 |
| 1114 | 269.3 | 14.620 | 0.94 | 0.00 |
| 1154 | 273.4 | 14.606 | 0.94 | 0.00 |
| 1194 | 281.6 | 14.626 | 0.94 | 0.00 |
| 1234 | 296.7 | 14.650 | 0.94 | 0.00 |
| 1273 | 305.2 | 14.638 | 0.94 | 0.00 |
| 1313 | 313.0 | 14.665 | 0.94 | 0.00 |
| 1353 | 325.9 | 14.706 | 0.93 | 0.00 |
| 1393 | 332.4 | 14.707 | 0.93 | 0.00 |
| 1433 | 346.7 | 14.710 | 0.92 | 0.00 |
| 1472 | 366.0 | 14.718 | 0.92 | 0.00 |
| 1512 | 373.4 | 14.725 | 0.91 | 0.00 |
| 1552 | 395.7 | 14.792 | 0.91 | 0.00 |
| 1592 | 408.8 | 14.791 | 0.91 | 0.01 |
| 1631 | 410.4 | 14.802 | 0.91 | 0.00 |
| 1671 | 416.6 | 14.812 | 0.90 | 0.00 |
| 1711 | 421.7 | 14.798 | 0.91 | 0.00 |
| 1751 | 442.0 | 14.863 | 0.90 | 0.00 |
| 1791 | 457.6 | 14.893 | 0.90 | 0.00 |
| 1830 | 474.6 | 14.893 | 0.88 | 0.01 |
| 1870 | 488.5 | 14.915 | 0.88 | 0.00 |
| 1910 | 480.7 | 14.930 | 0.86 | 0.00 |
| 1950 | 505.0 | 14.953 | 0.86 | 0.02 |
| 1989 | 519.6 | 14.952 | 0.88 | 0.01 |
| 2029 | 538.2 | 15.003 | 0.89 | 0.01 |
| 2069 | 543.5 | 14.993 | 0.87 | 0.01 |
| 2109 | 549.9 | 14.973 | 0.87 | 0.01 |
| 2149 | 566.2 | 15.020 | 0.86 | 0.01 |
| 2188 | 557.3 | 14.977 | 0.82 | 0.01 |
| 2228 | 592.2 | 15.054 | 0.72 | 0.08 |
| 2268 | 608.1 | 15.100 | 0.68 | 0.01 |
| 2308 | 598.8 | 15.069 | 0.72 | 0.05 |
| 2347 | 630.4 | 15.130 | 0.70 | 0.02 |
| 2387 | 611.9 | 15.089 | 0.68 | 0.02 |
| 2427 | 667.2 | 15.180 | 0.70 | 0.02 |
| 2467 | 676.9 | 15.219 | 0.70 | 0.02 |
| 2507 | 660.1 | 15.193 | 0.70 | 0.00 |
| 2546 | 669.8 | 15.214 | 0.69 | 0.00 |
| 2586 | 706.7 | 15.295 | 0.65 | 0.06 |
| 2626 | 726.4 | 15.301 | 0.59 | 0.05 |
| 2666 | 722.2 | 15.294 | 0.58 | 0.07 |
| 2705 | 742.1 | 15.318 | 0.62 | 0.00 |
| 2745 | 788.3 | 15.515 | 0.58 | 0.03 |
| 2785 | 833.2 | 15.740 | 0.53 | 0.08 |
| 2825 | 865.9 | 15.947 | 0.47 | 0.08 |
| 2865 | 862.2 | 15.931 | 0.45 | 0.04 |
| 2904 | 899.2 | 15.978 | 0.45 | 0.07 |
| 2944 | 920.3 | 16.076 | 0.36 | 0.18 |
| 2984 | 919.2 | 16.024 | 0.30 | 0.17 |
| 3024 | 926.6 | 16.076 | 0.24 | 0.11 |
| 3064 | 957.6 | 16.106 | 0.20 | 0.15 |
| 3103 | 975.5 | 16.143 | 0.16 | 0.26 |
| 3143 | 1007.5 | 16.219 | 0.13 | 0.16 |
| 3183 | 987.2 | 16.089 | 0.11 | 0.23 |
| 3223 | 1005.1 | 16.149 | 0.09 | 0.28 |
| 3262 | 1026.1 | 16.259 | 0.10 | 0.21 |
| 3302 | 1054.3 | 16.291 | 0.08 | 0.33 |
| 3342 | 1078.2 | 16.367 | 0.07 | 0.33 |
| 3382 | 1049.6 | 16.248 | 0.08 | 0.44 |
| 3422 | 1096.0 | 16.416 | 0.08 | 0.30 |
| 3461 | 1115.6 | 16.496 | 0.09 | 0.28 |
| 3501 | 1113.3 | 16.466 | 0.14 | 0.67 |
| 3541 | 1151.5 | 16.448 | 0.13 | 0.66 |
| 3581 | 1218.9 | 16.678 | 0.12 | 1.03 |
| 3620 | 1265.8 | 16.824 | 0.13 | 2.20 |
| 3660 | 1261.3 | 16.857 | 0.13 | 3.17 |
| 3700 | 1255.0 | 16.828 | 0.12 | 2.57 |
| 3740 | 1264.8 | 16.666 | 0.14 | 2.18 |
| 3780 | 1284.8 | 16.720 | 0.13 | 2.48 |

Another run, with the order's mean over the atoms, and the least move among the elements:

| T (K) | Enthalpy (meV/atom) | V (Å³/atom) | Mean order | Move |
| --- | --- | --- | --- | --- |
| 120 | 0.0 | 14.276 | 0.99 | 0.00 |
| 160 | 10.5 | 14.282 | 0.99 | 0.00 |
| 199 | 20.9 | 14.296 | 0.99 | 0.00 |
| 239 | 30.4 | 14.312 | 0.99 | 0.00 |
| 279 | 40.6 | 14.319 | 0.99 | 0.00 |
| 319 | 50.6 | 14.336 | 0.98 | 0.00 |
| 358 | 60.7 | 14.346 | 0.98 | 0.00 |
| 398 | 74.2 | 14.372 | 0.98 | 0.00 |
| 438 | 83.7 | 14.375 | 0.98 | 0.00 |
| 478 | 92.7 | 14.378 | 0.98 | 0.00 |
| 518 | 102.9 | 14.385 | 0.98 | 0.00 |
| 557 | 115.2 | 14.415 | 0.97 | 0.00 |
| 597 | 124.4 | 14.419 | 0.97 | 0.00 |
| 637 | 139.1 | 14.441 | 0.97 | 0.00 |
| 677 | 148.0 | 14.463 | 0.97 | 0.00 |
| 716 | 155.7 | 14.464 | 0.97 | 0.00 |
| 756 | 169.1 | 14.490 | 0.97 | 0.00 |
| 796 | 179.4 | 14.489 | 0.96 | 0.00 |
| 836 | 190.3 | 14.502 | 0.96 | 0.00 |
| 876 | 197.9 | 14.525 | 0.96 | 0.00 |
| 915 | 213.1 | 14.518 | 0.96 | 0.00 |
| 955 | 224.5 | 14.564 | 0.95 | 0.00 |
| 995 | 234.6 | 14.566 | 0.95 | 0.00 |
| 1035 | 251.0 | 14.590 | 0.95 | 0.00 |
| 1074 | 258.3 | 14.591 | 0.95 | 0.00 |
| 1114 | 275.5 | 14.630 | 0.95 | 0.00 |
| 1154 | 281.3 | 14.614 | 0.94 | 0.00 |
| 1194 | 281.5 | 14.621 | 0.95 | 0.00 |
| 1234 | 301.8 | 14.673 | 0.93 | 0.00 |
| 1273 | 313.1 | 14.660 | 0.94 | 0.00 |
| 1313 | 322.9 | 14.659 | 0.94 | 0.00 |
| 1353 | 332.9 | 14.699 | 0.93 | 0.00 |
| 1393 | 341.6 | 14.701 | 0.93 | 0.00 |
| 1433 | 362.8 | 14.741 | 0.92 | 0.01 |
| 1472 | 368.5 | 14.737 | 0.92 | 0.00 |
| 1512 | 384.9 | 14.767 | 0.92 | 0.00 |
| 1552 | 402.0 | 14.794 | 0.91 | 0.00 |
| 1592 | 403.3 | 14.782 | 0.91 | 0.00 |
| 1631 | 407.5 | 14.790 | 0.91 | 0.00 |
| 1671 | 412.7 | 14.764 | 0.91 | 0.00 |
| 1711 | 424.9 | 14.825 | 0.90 | 0.01 |
| 1751 | 450.7 | 14.859 | 0.90 | 0.01 |
| 1791 | 458.3 | 14.834 | 0.90 | 0.00 |
| 1830 | 460.3 | 14.871 | 0.89 | 0.00 |
| 1870 | 483.0 | 14.910 | 0.88 | 0.00 |
| 1910 | 498.2 | 14.921 | 0.86 | 0.01 |
| 1950 | 498.4 | 14.903 | 0.85 | 0.01 |
| 1989 | 516.2 | 14.955 | 0.87 | 0.00 |
| 2029 | 524.7 | 14.956 | 0.87 | 0.01 |
| 2069 | 537.7 | 14.974 | 0.86 | 0.00 |
| 2109 | 564.1 | 15.018 | 0.85 | 0.00 |
| 2149 | 561.2 | 15.050 | 0.86 | 0.00 |
| 2188 | 562.5 | 15.031 | 0.85 | 0.00 |
| 2228 | 576.3 | 15.031 | 0.86 | 0.00 |
| 2268 | 608.4 | 15.132 | 0.82 | 0.00 |
| 2308 | 618.4 | 15.107 | 0.81 | 0.01 |
| 2347 | 624.1 | 15.098 | 0.69 | 0.04 |
| 2387 | 646.2 | 15.150 | 0.63 | 0.07 |
| 2427 | 640.1 | 15.149 | 0.62 | 0.02 |
| 2467 | 652.0 | 15.162 | 0.71 | 0.01 |
| 2507 | 667.4 | 15.144 | 0.63 | 0.00 |
| 2546 | 667.9 | 15.169 | 0.63 | 0.01 |
| 2586 | 700.5 | 15.239 | 0.62 | 0.01 |
| 2626 | 697.3 | 15.212 | 0.67 | 0.01 |
| 2666 | 737.7 | 15.308 | 0.64 | 0.00 |
| 2705 | 750.2 | 15.367 | 0.49 | 0.07 |
| 2745 | 797.2 | 15.529 | 0.43 | 0.13 |
| 2785 | 857.0 | 15.858 | 0.42 | 0.23 |
| 2825 | 861.8 | 15.879 | 0.36 | 0.14 |
| 2865 | 885.9 | 15.902 | 0.37 | 0.03 |
| 2904 | 904.2 | 16.024 | 0.38 | 0.04 |
| 2944 | 918.7 | 16.048 | 0.28 | 0.04 |
| 2984 | 930.9 | 16.017 | 0.19 | 0.20 |
| 3024 | 908.0 | 16.036 | 0.14 | 0.26 |
| 3064 | 962.6 | 16.152 | 0.19 | 0.02 |
| 3103 | 982.9 | 16.144 | 0.18 | 0.07 |
| 3143 | 1003.4 | 16.291 | 0.19 | 0.03 |
| 3183 | 1045.7 | 16.330 | 0.29 | 0.15 |
| 3223 | 1035.2 | 16.297 | 0.31 | 0.17 |
| 3262 | 1043.5 | 16.248 | 0.42 | 0.20 |
| 3302 | 1061.5 | 16.290 | 0.37 | 0.10 |
| 3342 | 1055.0 | 16.363 | 0.32 | 0.17 |
| 3382 | 1083.8 | 16.398 | 0.22 | 0.58 |
| 3422 | 1132.0 | 16.525 | 0.26 | 0.46 |
| 3461 | 1145.4 | 16.495 | 0.26 | 0.39 |
| 3501 | 1160.5 | 16.517 | 0.24 | 0.77 |
| 3541 | 1160.2 | 16.512 | 0.21 | 1.08 |
| 3581 | 1206.1 | 16.688 | 0.19 | 1.11 |
| 3620 | 1222.6 | 16.704 | 0.22 | 1.83 |
| 3660 | 1263.5 | 16.837 | 0.29 | 2.87 |
| 3700 | 1281.9 | 16.792 | 0.31 | 3.38 |
| 3740 | 1284.4 | 16.709 | 0.32 | 2.64 |
| 3780 | 1306.4 | 16.815 | 0.28 | 2.94 |
| 3819 | 1381.3 | 17.007 | 0.22 | 4.06 |

Read in the same way, the runs give:

| Run | Order lost (K) | Flows (K) |
| --- | --- | --- |
| 1 | 3660 | 3660 |
| 2 | 3024 | 3620 |
| 3 | 3819 | 3620 |

Over 3 independent heating runs the order was lost at 3501 ± 243 K. That error is the runs' scatter, and leaves out the potential's own. It is the standard error of the mean, or half the step between rows if that is larger.

### The crystal beside its own melt

A second copy of the box was melted, and cooled to 2630 K. That melt and the crystal were each followed there for 8 ps at zero pressure. The enthalpy is from the crystal at rest. Errors are from five blocks, and are doubled, since blocks so short are correlated.

|  | Enthalpy (meV/atom) | V (Å³/atom) |
| --- | --- | --- |
| Crystal | 778.8 ± 26.6 | 15.474 ± 0.140 |
| Melt | 1175.0 ± 10.6 | 16.396 ± 0.036 |

So the heat of melting at that temperature is 1175.0 − 778.8 = 396 ± 29 meV per atom, and the volume changes by 16.396/15.474 − 1 = 6%. A melt that is thick at that temperature may not have had time to settle, which those errors leave out.

A surface takes away the barrier to melting, so such a melt was stacked on a slab of the crystal 72.8 Å thick, cut across the c axis where that leaves the least dipole. That gave 1440 atoms, 113.1 Å long, with two interfaces of 201 Å². Copies settled for 4 ps at each temperature and then ran for 40 ps at zero pressure. Melting takes up heat and freezing gives it out, so the enthalpy shows which side grows. The table has it in meV per atom, from the mean of each run's first three values.

| Time (ps) | 2090 K | 2360 K | 2620 K | 2880 K | 3140 K | 3400 K |
| --- | --- | --- | --- | --- | --- | --- |
| 1 | 8.0 | -3.7 | -1.1 | -1.1 | -3.7 | -6.4 |
| 3 | 3.6 | 8.3 | -2.4 | 6.5 | -10.4 | -8.4 |
| 5 | -11.6 | -4.7 | 3.5 | -5.4 | 14.1 | 14.8 |
| 7 | -34.8 | -1.8 | 0.3 | 19.6 | 14.9 | 12.4 |
| 9 | -39.9 | -15.2 | 6.9 | 13.8 | -3.7 | 10.8 |
| 11 | -52.6 | -15.9 | -4.9 | 2.9 | 5.6 | 15.2 |
| 13 | -55.9 | -15.4 | 4.8 | -5.8 | 27.3 | 0.5 |
| 15 | -65.9 | -9.6 | -3.3 | -6.9 | 36.2 | -5.5 |
| 17 | -62.1 | -16.1 | 4.7 | 9.5 | 23.7 | 14.2 |
| 19 | -60.6 | -14.9 | -7.1 | 18.9 | 14.0 | 20.4 |
| 21 | -61.4 | -6.2 | 1.1 | 25.8 | 3.6 | 27.8 |
| 23 | -61.0 | -5.9 | 5.6 | 23.4 | 2.3 | 17.5 |
| 25 | -55.3 | 1.4 | 1.0 | 14.0 | 4.0 | 29.5 |
| 27 | -50.5 | -7.1 | -2.3 | -8.3 | 11.1 | 37.6 |
| 29 | -52.9 | -15.0 | -16.0 | 6.1 | 21.6 | 32.6 |
| 31 | -66.2 | -4.0 | -9.5 | 13.6 | 12.5 | 39.8 |
| 33 | -64.3 | -11.6 | -9.0 | 21.4 | 22.9 | 50.7 |
| 35 | -67.0 | -7.4 | -1.4 | 10.9 | 28.0 | 41.6 |
| 37 | -49.8 | -14.1 | -1.4 | 20.8 | 45.4 | 3.6 |
| 39 | -59.9 | -12.0 | -11.0 | 12.9 | 30.2 | 17.9 |

The mean of the last three values, over the heat of melting of 396 meV per atom, is the run's rise, which is about the share of the box that melted between those times. It misses what melted sooner, so it can be small in a hot run whose slab has gone. Its error is from the scatter between successive values, taken 1.6 times since they are correlated. The table also gives the share of each element's atoms in the slab that ended within 1.5 Å of where they began, and the share of the melt's atoms within 0.7 Å of the crystal's lattice, carried on beyond its faces, at the start and at the end. A run melts if its rise is over 6% and over twice its error. If instead no element kept 30% of its places, its slab counts as gone, by melting while it settled, provided that a colder run melted. Otherwise it has only left its places, as sliding would do too. It grows if half the melt ends on the lattice, or if the enthalpy fell by 6% and the share on the lattice rose by 10 points, since a cold melt also gives out heat by relaxing.

| T (K) | Rise (%) | Pd kept (%) | Os kept (%) | Melt on the lattice (%) | Verdict |
| --- | --- | --- | --- | --- | --- |
| 2090 | -15 ± 2 | 51 | 100 | 4 to 1 | steady |
| 2360 | -3 ± 2 | 24 | 21 | 4 to 2 | left its places |
| 2620 | -1 ± 2 | 42 | 100 | 5 to 3 | steady |
| 2880 | 4 ± 3 | 0 | 0 | 5 to 6 | left its places |
| 3140 | 9 ± 3 | 0 | 0 | 5 to 5 | melts |
| 3400 | 5 ± 3 | 0 | 0 | 6 to 6 | slab gone |

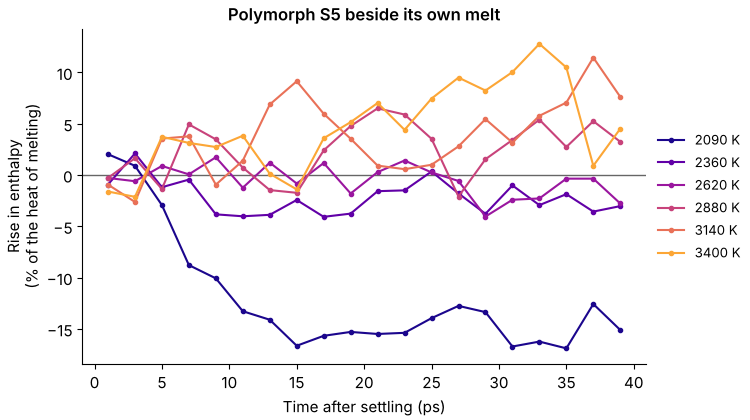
The enthalpy of a box of polymorph S5 and its melt against time, at 6 temperatures, from each run's start and as a share of the heat of melting. A rising line is melting, and a falling one is growth or a relaxing melt. A level line is a slab that neither melts nor grows, or one that has already gone. At 3400 K the slab had gone, but any rise from the run's start to its end is too small or too uncertain to show by itself that it melted.

Beside its own melt it melted from 3140 K, and at 2880 K did not clearly melt in 40 ps. It was never seen to grow, so the melting point may be well below 3140 K, and below runs in which the slab stood. A complex crystal grows far more slowly than it melts, and a slab this thin can melt a little below the bulk. This is melting to a liquid of the same composition, and a real sample may first split into other compounds, which takes longer than any of these runs.

### Runs at fixed temperatures

Independent runs began from the crystal at rest. Each settled for 10 ps and was measured for 20 ps at zero pressure, and then ran for 20 ps in its mean cell with a weak thermostat, so that the vibrations are undisturbed. The temperatures were chosen from the runs above. The enthalpy is measured from the crystal at rest, and errors are from five blocks.

| T set (K) | T found (K) | Enthalpy (meV/atom) | V (Å³/atom) | a (Å) | b (Å) | c (Å) | α (°) | β (°) | γ (°) |
| --- | --- | --- | --- | --- | --- | --- | --- | --- | --- |
| 300 | 299 | 77.9 ± 0.4 | 14.326 ± 0.001 | 2.739 ± 0.001 | 2.738 ± 0.001 | 35.330 ± 0.006 | 87.77 ± 0.02 | 87.80 ± 0.02 | 60.00 ± 0.01 |
| 900 | 902 | 239.0 ± 2.2 | 14.531 ± 0.003 | 2.751 ± 0.001 | 2.750 ± 0.001 | 35.545 ± 0.002 | 87.76 ± 0.05 | 87.71 ± 0.03 | 59.97 ± 0.02 |
| 1475 | 1446 | 390.0 ± 2.4 | 14.726 ± 0.002 | 2.758 ± 0.001 | 2.761 ± 0.001 | 35.801 ± 0.013 | 87.93 ± 0.06 | 87.05 ± 0.39 | 59.99 ± 0.04 |
| 2050 | 2025 | 559.4 ± 5.9 | 14.975 ± 0.008 | 2.771 ± 0.001 | 2.772 ± 0.001 | 36.037 ± 0.031 | 89.79 ± 0.27 | 89.92 ± 0.26 | 59.99 ± 0.02 |
| 2650 | 2627 | 838.3 ± 8.9 | 15.792 ± 0.027 | 2.768 ± 0.001 | 2.765 ± 0.002 | 38.366 ± 0.054 | 86.20 ± 0.89 | 84.84 ± 1.55 | 60.03 ± 0.07 |

A run that is still changing shows a drift. These are successive tenths of each measured stretch, as the enthalpy in meV per atom and V in Å³ per atom.

| Tenth | 300 K | 900 K | 1475 K | 2050 K | 2650 K |
| --- | --- | --- | --- | --- | --- |
| 1 | 78.8, 14.327 | 243.5, 14.533 | 397.2, 14.730 | 563.8, 14.987 | 834.7, 15.809 |
| 2 | 77.7, 14.318 | 242.8, 14.532 | 393.7, 14.726 | 580.9, 15.010 | 836.9, 15.758 |
| 3 | 77.8, 14.326 | 246.9, 14.548 | 388.0, 14.728 | 552.6, 14.955 | 814.3, 15.693 |
| 4 | 78.1, 14.325 | 232.3, 14.527 | 402.7, 14.723 | 536.2, 14.949 | 818.6, 15.701 |
| 5 | 77.4, 14.333 | 243.9, 14.540 | 391.9, 14.732 | 529.1, 14.942 | 826.0, 15.786 |
| 6 | 75.7, 14.326 | 244.9, 14.531 | 384.3, 14.712 | 562.5, 14.998 | 819.5, 15.812 |
| 7 | 78.4, 14.323 | 233.2, 14.522 | 384.9, 14.731 | 570.6, 15.015 | 860.8, 15.809 |
| 8 | 79.5, 14.329 | 234.0, 14.525 | 381.3, 14.716 | 560.9, 14.951 | 867.0, 15.864 |
| 9 | 78.4, 14.326 | 232.5, 14.542 | 386.1, 14.731 | 568.1, 14.957 | 854.5, 15.814 |
| 10 | 77.3, 14.329 | 236.2, 14.512 | 390.1, 14.734 | 569.6, 14.990 | 851.0, 15.879 |

Straight lines were put through the runs at 300, 900, 1475 and 2050 K. They take the two coldest runs, and further ones for as long as the framework stands, no element diffuses and the relaxed frame stays within 3 meV per atom of the coldest's (below). A line's slope is Σ (T − T̄) y / Σ (T − T̄)², where T is the temperature found and Σ (T − T̄)² = 1637650 K². With y = ln V, the volume's expansion is 41.856/1637650 = 26 ± 1 × 10⁻⁶/K. The same for a, b and c gives 7 ± 1, 7 ± 1 and 12 ± 1 × 10⁻⁶/K. With y the enthalpy in meV, the heat capacity is 456587/1637650 = 0.2788 meV/K per atom, or 3.24 ± 0.05 k. The errors are from the blocks' errors, or from the points' scatter about the line where that is larger. These are means over that range with classical nuclei, and a classical harmonic crystal has exactly 3 k.

### Whether it survives

The last frame of each run was relaxed at 0 K, cell and all. A crystal that only vibrated returns to its starting energy, one that gathered defects ends above it, and an end below it is a lower structure or distortion that this box can hold. The framework counts as standing if the order's mean over the atoms is over 0.2 and some element's is over 0.3.

| T (K) | Pd order | Os order | Mean order | Relaxed energy (meV/atom) | Relaxed V (Å³/atom) | Atoms off their sites |
| --- | --- | --- | --- | --- | --- | --- |
| 300 | 0.98 | 0.99 | 0.99 | 0.0 | 14.238 | 0 |
| 900 | 0.94 | 0.97 | 0.96 | 0.0 | 14.238 | 0 |
| 1475 | 0.88 | 0.94 | 0.92 | 0.0 | 14.239 | 0 |
| 2050 | 0.49 | 0.82 | 0.69 | 0.2 | 14.238 | 60 Pd |
| 2650 | 0.03 | 0.65 | 0.42 | -0.9 | 14.239 | 120 Pd |

The framework stood for 50 ps at 300, 900, 1475, 2050 and 2650 K. Relaxed at 0 K, the last frame from 300, 900 and 1475 K returned to the starting structure. That from 2650 K ended 0.9 meV per atom below the starting structure, with 120 atoms more than 0.7 Å from any starting site of their element. That from 2050 K ended level with the starting structure, with 60 atoms more than 0.7 Å from any starting site of their element. Pd diffused through the standing framework at 2650 K, with D = 5.8 × 10⁻⁵ cm²/s at 2650 K.

### Thermal motion

The atoms' paths were followed over the last 40 ps of each run.

The mean squared displacement of Pd, in Å²:

| Time (ps) | 300 K | 900 K | 1475 K | 2050 K | 2650 K |
| --- | --- | --- | --- | --- | --- |
| 0.05 | 0.015 | 0.045 | 0.075 | 0.104 | 0.143 |
| 0.10 | 0.034 | 0.106 | 0.179 | 0.259 | 0.401 |
| 0.15 | 0.034 | 0.113 | 0.205 | 0.321 | 0.630 |
| 0.26 | 0.026 | 0.088 | 0.177 | 0.317 | 1.041 |
| 0.46 | 0.028 | 0.093 | 0.190 | 0.316 | 1.796 |
| 0.77 | 0.032 | 0.097 | 0.206 | 0.324 | 2.909 |
| 1.33 | 0.026 | 0.088 | 0.192 | 0.327 | 5.027 |
| 2.29 | 0.031 | 0.093 | 0.228 | 0.328 | 8.639 |
| 3.98 | 0.027 | 0.090 | 0.259 | 0.322 | 14.831 |
| 6.02 | 0.030 | 0.086 | 0.287 | 0.331 | 22.436 |
| 8.01 | 0.026 | 0.089 | 0.340 | 0.362 | 29.885 |
| 10.00 | 0.027 | 0.091 | 0.386 | 0.355 | 37.196 |
| 11.98 | 0.029 | 0.088 | 0.401 | 0.358 | 44.218 |
| 13.97 | 0.026 | 0.091 | 0.417 | 0.357 | 50.065 |
| 16.01 | 0.030 | 0.090 | 0.388 | 0.358 | 56.458 |

The mean squared displacement of Os, in Å²:

| Time (ps) | 300 K | 900 K | 1475 K | 2050 K | 2650 K |
| --- | --- | --- | --- | --- | --- |
| 0.05 | 0.008 | 0.025 | 0.041 | 0.057 | 0.077 |
| 0.10 | 0.017 | 0.053 | 0.090 | 0.129 | 0.179 |
| 0.15 | 0.013 | 0.043 | 0.078 | 0.119 | 0.184 |
| 0.26 | 0.010 | 0.032 | 0.056 | 0.084 | 0.146 |
| 0.46 | 0.011 | 0.037 | 0.067 | 0.101 | 0.170 |
| 0.77 | 0.011 | 0.037 | 0.072 | 0.107 | 0.184 |
| 1.33 | 0.011 | 0.036 | 0.069 | 0.104 | 0.204 |
| 2.29 | 0.012 | 0.037 | 0.073 | 0.106 | 0.232 |
| 3.98 | 0.011 | 0.037 | 0.080 | 0.104 | 0.291 |
| 6.02 | 0.012 | 0.036 | 0.085 | 0.105 | 0.367 |
| 8.01 | 0.012 | 0.038 | 0.090 | 0.109 | 0.428 |
| 10.00 | 0.012 | 0.037 | 0.095 | 0.107 | 0.466 |
| 11.98 | 0.011 | 0.037 | 0.103 | 0.111 | 0.527 |
| 13.97 | 0.011 | 0.036 | 0.102 | 0.109 | 0.524 |
| 16.01 | 0.011 | 0.036 | 0.097 | 0.120 | 0.459 |

U is the variance of an atom's position along one direction, for the atoms that kept to one site, with their mean position over each picosecond within 1 Å of it, and B = 8π²U is the thermal factor that diffraction would measure. Their errors are from the scatter among copies of one site, and from how far the run was off its temperature, and are doubled, since the copies don't move independently. The counts and the furthest move compare an atom's mean position in the last picosecond with that in the first, so they leave out vibration and fast turning. D is a sixth of the slope of the mean squared displacement, between a tenth and four tenths of the run. It is resolved if it's over three times its error, from resampling the atoms, and ten atoms went beyond 2 Å, or if it's over twice its error and five went beyond 6 Å. The element then diffuses if two went beyond 6 Å, and otherwise D is an upper limit. Short of that, it changes place if any atom went beyond 2 Å, and strays if over a quarter of its atoms didn't keep to one site. Otherwise it vibrates, off its site if half its atoms ended over 0.5 Å from any.

| T (K) | Element | Atoms | Kept one site | Median from a site (Å) | U (Å²) | B (Å²) | Over 2 Å | Over 6 Å | Furthest (Å) | D (cm²/s) | Verdict |
| --- | --- | --- | --- | --- | --- | --- | --- | --- | --- | --- | --- |
| 300 | Pd | 180 | 180 | 0.01 | 0.0046 ± 0.0001 | 0.37 ± 0.01 | 0 | 0 | 0.0 | not resolved | vibrates |
| 300 | Os | 300 | 300 | 0.01 | 0.0019 ± 0.0001 | 0.15 ± 0.01 | 0 | 0 | 0.0 | not resolved | vibrates |
| 900 | Pd | 180 | 180 | 0.03 | 0.0149 ± 0.0001 | 1.18 ± 0.01 | 0 | 0 | 0.1 | not resolved | vibrates |
| 900 | Os | 300 | 300 | 0.02 | 0.0061 ± 0.0001 | 0.49 ± 0.01 | 0 | 0 | 0.1 | not resolved | vibrates |
| 1475 | Pd | 180 | 180 | 0.16 | 0.0489 ± 0.0019 | 3.86 ± 0.15 | 0 | 0 | 0.2 | not resolved | vibrates |
| 1475 | Os | 300 | 300 | 0.09 | 0.0140 ± 0.0005 | 1.10 ± 0.04 | 0 | 0 | 0.2 | not resolved | vibrates |
| 2050 | Pd | 180 | 149 | 0.63 | 0.0542 ± 0.0014 | 4.28 ± 0.11 | 0 | 0 | 1.1 | not resolved | vibrates off its site |
| 2050 | Os | 300 | 300 | 0.23 | 0.0179 ± 0.0004 | 1.41 ± 0.03 | 0 | 0 | 0.7 | not resolved | vibrates |
| 2650 | Pd | 180 | 0 | 1.22 | none | none | 179 | 142 | 23.6 | 5.79e-5 ± 2.96e-6 | diffuses |
| 2650 | Os | 300 | 150 | 0.44 | 0.0305 ± 0.0006 | 2.41 ± 0.04 | 0 | 0 | 0.8 | not resolved | strays |

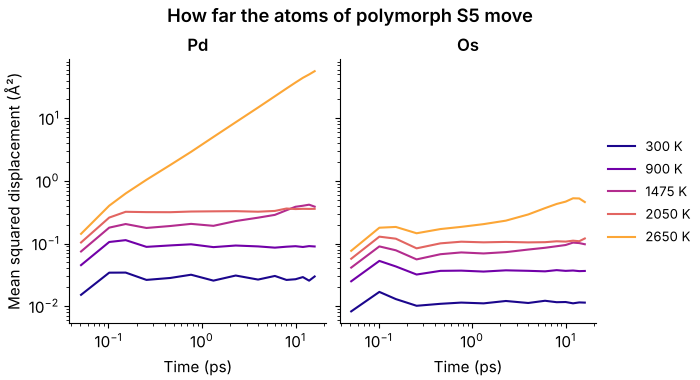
Each element's mean squared displacement against time in polymorph S5, with no defects put in. A level line is bounded motion, such as vibration or a group's turning, and one that keeps rising is hopping, diffusion or the sliding of layers or chains.

### Radial distributions

g(r) is the density of one element's atoms at a distance r from another's, over their mean density. It was gathered in the mean cell in steps of 0.05 Å, and is printed in steps of 0.1 Å from the first that isn't empty.

At 300 K:

| r (Å) | Pd–Pd | Pd–Os | Os–Os |
| --- | --- | --- | --- |
| 2.45 | 0.01 | 0 | 0 |
| 2.55 | 0.72 | 0.02 | 1.14 |
| 2.65 | 10.29 | 0.63 | 12.22 |
| 2.75 | 21.20 | 1.32 | 13.16 |
| 2.85 | 10.24 | 0.43 | 1.83 |
| 2.95 | 1.50 | 0.03 | 0.03 |
| 3.05 | 0.09 | 0 | 0 |
| 3.15 | 0 | 0 | 0 |
| 3.25 | 0 | 0 | 0 |
| 3.35 | 0 | 0 | 0 |
| 3.45 | 0 | 0 | 0 |
| 3.55 | 0.01 | 0 | 0 |
| 3.65 | 0.16 | 0.01 | 0.09 |
| 3.75 | 1.27 | 0.18 | 2.07 |
| 3.85 | 3.66 | 0.58 | 3.93 |
| 3.95 | 3.55 | 0.38 | 0.63 |
| 4.05 | 1.20 | 0.06 | 0.01 |
| 4.15 | 0.14 | 0 | 0.04 |
| 4.25 | 0 | 0.05 | 0.54 |
| 4.35 | 0.02 | 0.08 | 0.85 |
| 4.45 | 0.21 | 0.06 | 0.13 |
| 4.55 | 1.22 | 0.19 | 0.31 |
| 4.65 | 5.43 | 0.73 | 4.91 |
| 4.75 | 10.19 | 1.09 | 7.40 |
| 4.85 | 6.46 | 0.47 | 1.12 |
| 4.95 | 1.44 | 0.08 | 0.22 |
| 5.05 | 0.13 | 0.22 | 2.51 |
| 5.15 | 0.27 | 0.40 | 3.51 |
| 5.25 | 1.39 | 0.33 | 0.48 |
| 5.35 | 2.98 | 0.43 | 0.31 |
| 5.45 | 3.94 | 0.35 | 2.12 |
| 5.55 | 2.85 | 0.15 | 1.17 |
| 5.65 | 0.80 | 0.04 | 0.05 |
| 5.75 | 0.10 | 0 | 0 |
| 5.85 | 0.06 | 0.01 | 0 |

At 900 K:

| r (Å) | Pd–Pd | Pd–Os | Os–Os |
| --- | --- | --- | --- |
| 2.35 | 0.03 | 0 | 0 |
| 2.45 | 0.63 | 0.02 | 0.25 |
| 2.55 | 3.85 | 0.18 | 3.02 |
| 2.65 | 9.78 | 0.59 | 9.68 |
| 2.75 | 12.86 | 0.85 | 10.27 |
| 2.85 | 9.80 | 0.53 | 4.39 |
| 2.95 | 4.86 | 0.20 | 0.87 |
| 3.05 | 1.80 | 0.05 | 0.09 |
| 3.15 | 0.46 | 0.01 | 0.01 |
| 3.25 | 0.09 | 0 | 0 |
| 3.35 | 0.02 | 0 | 0 |
| 3.45 | 0.07 | 0 | 0 |
| 3.55 | 0.22 | 0.02 | 0.05 |
| 3.65 | 0.65 | 0.08 | 0.48 |
| 3.75 | 1.42 | 0.21 | 1.81 |
| 3.85 | 2.22 | 0.35 | 2.61 |
| 3.95 | 2.34 | 0.32 | 1.48 |
| 4.05 | 1.76 | 0.18 | 0.34 |
| 4.15 | 0.91 | 0.07 | 0.15 |
| 4.25 | 0.37 | 0.05 | 0.44 |
| 4.35 | 0.31 | 0.08 | 0.59 |
| 4.45 | 0.86 | 0.12 | 0.46 |
| 4.55 | 2.32 | 0.30 | 1.18 |
| 4.65 | 4.57 | 0.58 | 3.82 |
| 4.75 | 6.02 | 0.71 | 5.14 |
| 4.85 | 5.48 | 0.57 | 2.97 |
| 4.95 | 3.49 | 0.33 | 1.23 |
| 5.05 | 1.73 | 0.27 | 1.98 |
| 5.15 | 1.04 | 0.33 | 2.52 |
| 5.25 | 1.49 | 0.34 | 1.43 |
| 5.35 | 2.29 | 0.36 | 0.82 |
| 5.45 | 2.79 | 0.32 | 1.31 |
| 5.55 | 2.52 | 0.21 | 1.25 |
| 5.65 | 1.61 | 0.10 | 0.47 |
| 5.75 | 0.88 | 0.05 | 0.08 |
| 5.85 | 0.70 | 0.08 | 0.09 |

At 1475 K:

| r (Å) | Pd–Pd | Pd–Os | Os–Os |
| --- | --- | --- | --- |
| 2.25 | 0.01 | 0 | 0 |
| 2.35 | 0.29 | 0.01 | 0.04 |
| 2.45 | 1.78 | 0.06 | 0.77 |
| 2.55 | 5.14 | 0.26 | 3.92 |
| 2.65 | 8.58 | 0.53 | 8.08 |
| 2.75 | 9.57 | 0.61 | 8.47 |
| 2.85 | 8.03 | 0.50 | 5.06 |
| 2.95 | 5.38 | 0.26 | 1.87 |
| 3.05 | 2.93 | 0.14 | 0.47 |
| 3.15 | 1.52 | 0.05 | 0.08 |
| 3.25 | 0.68 | 0.01 | 0.01 |
| 3.35 | 0.37 | 0.01 | 0 |
| 3.45 | 0.33 | 0.01 | 0.03 |
| 3.55 | 0.52 | 0.04 | 0.17 |
| 3.65 | 0.81 | 0.10 | 0.68 |
| 3.75 | 1.20 | 0.20 | 1.51 |
| 3.85 | 1.55 | 0.26 | 2.00 |
| 3.95 | 1.62 | 0.24 | 1.53 |
| 4.05 | 1.52 | 0.21 | 0.74 |
| 4.15 | 1.20 | 0.13 | 0.36 |
| 4.25 | 0.97 | 0.08 | 0.39 |
| 4.35 | 1.02 | 0.10 | 0.51 |
| 4.45 | 1.54 | 0.17 | 0.72 |
| 4.55 | 2.55 | 0.31 | 1.56 |
| 4.65 | 3.70 | 0.47 | 3.22 |
| 4.75 | 4.43 | 0.56 | 4.03 |
| 4.85 | 4.21 | 0.52 | 3.25 |
| 4.95 | 3.53 | 0.42 | 2.10 |
| 5.05 | 2.61 | 0.35 | 1.91 |
| 5.15 | 2.06 | 0.33 | 2.06 |
| 5.25 | 1.93 | 0.33 | 1.67 |
| 5.35 | 2.10 | 0.32 | 1.19 |
| 5.45 | 2.24 | 0.28 | 1.18 |
| 5.55 | 2.13 | 0.23 | 1.08 |
| 5.65 | 1.81 | 0.16 | 0.66 |
| 5.75 | 1.52 | 0.12 | 0.27 |
| 5.85 | 1.32 | 0.15 | 0.24 |

At 2050 K:

| r (Å) | Pd–Pd | Pd–Os | Os–Os |
| --- | --- | --- | --- |
| 2.25 | 0.09 | 0 | 0 |
| 2.35 | 0.78 | 0.02 | 0.16 |
| 2.45 | 2.53 | 0.11 | 1.17 |
| 2.55 | 5.32 | 0.30 | 4.07 |
| 2.65 | 7.44 | 0.46 | 7.21 |
| 2.75 | 7.93 | 0.50 | 7.39 |
| 2.85 | 6.82 | 0.43 | 5.12 |
| 2.95 | 5.32 | 0.30 | 2.58 |
| 3.05 | 3.49 | 0.16 | 0.96 |
| 3.15 | 2.18 | 0.10 | 0.27 |
| 3.25 | 1.37 | 0.04 | 0.07 |
| 3.35 | 0.83 | 0.03 | 0.03 |
| 3.45 | 0.62 | 0.03 | 0.06 |
| 3.55 | 0.71 | 0.06 | 0.24 |
| 3.65 | 0.86 | 0.10 | 0.71 |
| 3.75 | 1.09 | 0.16 | 1.32 |
| 3.85 | 1.22 | 0.21 | 1.69 |
| 3.95 | 1.35 | 0.22 | 1.47 |
| 4.05 | 1.35 | 0.19 | 0.95 |
| 4.15 | 1.36 | 0.15 | 0.53 |
| 4.25 | 1.26 | 0.12 | 0.43 |
| 4.35 | 1.41 | 0.14 | 0.55 |
| 4.45 | 1.83 | 0.19 | 0.83 |
| 4.55 | 2.43 | 0.29 | 1.60 |
| 4.65 | 3.12 | 0.41 | 2.77 |
| 4.75 | 3.58 | 0.48 | 3.51 |
| 4.85 | 3.69 | 0.46 | 3.24 |
| 4.95 | 3.33 | 0.44 | 2.52 |
| 5.05 | 2.94 | 0.39 | 2.10 |
| 5.15 | 2.52 | 0.35 | 1.96 |
| 5.25 | 2.23 | 0.32 | 1.69 |
| 5.35 | 2.13 | 0.31 | 1.37 |
| 5.45 | 2.13 | 0.28 | 1.20 |
| 5.55 | 2.06 | 0.24 | 1.03 |
| 5.65 | 1.88 | 0.19 | 0.76 |
| 5.75 | 1.66 | 0.17 | 0.46 |
| 5.85 | 1.56 | 0.19 | 0.36 |
| 5.95 | 1.48 | 0.24 | 0.62 |

At 2650 K:

| r (Å) | Pd–Pd | Pd–Os | Os–Os |
| --- | --- | --- | --- |
| 2.15 | 0.09 | 0 | 0 |
| 2.25 | 0.55 | 0.02 | 0.04 |
| 2.35 | 1.85 | 0.07 | 0.44 |
| 2.45 | 3.52 | 0.18 | 1.87 |
| 2.55 | 4.89 | 0.26 | 4.55 |
| 2.65 | 5.38 | 0.33 | 6.58 |
| 2.75 | 5.13 | 0.31 | 6.70 |
| 2.85 | 4.42 | 0.26 | 4.96 |
| 2.95 | 3.65 | 0.21 | 2.96 |
| 3.05 | 3.11 | 0.16 | 1.44 |
| 3.15 | 2.55 | 0.13 | 0.60 |
| 3.25 | 2.11 | 0.12 | 0.26 |
| 3.35 | 1.86 | 0.10 | 0.14 |
| 3.45 | 1.62 | 0.11 | 0.19 |
| 3.55 | 1.49 | 0.11 | 0.41 |
| 3.65 | 1.43 | 0.12 | 0.76 |
| 3.75 | 1.32 | 0.13 | 1.20 |
| 3.85 | 1.36 | 0.14 | 1.46 |
| 3.95 | 1.39 | 0.15 | 1.33 |
| 4.05 | 1.51 | 0.16 | 1.01 |
| 4.15 | 1.49 | 0.17 | 0.72 |
| 4.25 | 1.65 | 0.19 | 0.60 |
| 4.35 | 1.80 | 0.22 | 0.74 |
| 4.45 | 1.89 | 0.24 | 1.17 |
| 4.55 | 2.10 | 0.27 | 1.92 |
| 4.65 | 2.19 | 0.29 | 2.74 |
| 4.75 | 2.31 | 0.30 | 3.18 |
| 4.85 | 2.40 | 0.32 | 3.03 |
| 4.95 | 2.47 | 0.33 | 2.57 |
| 5.05 | 2.49 | 0.32 | 2.18 |
| 5.15 | 2.44 | 0.32 | 1.94 |
| 5.25 | 2.43 | 0.31 | 1.78 |
| 5.35 | 2.32 | 0.29 | 1.63 |
| 5.45 | 2.21 | 0.27 | 1.43 |
| 5.55 | 2.09 | 0.25 | 1.15 |
| 5.65 | 2.01 | 0.24 | 0.86 |
| 5.75 | 1.90 | 0.24 | 0.64 |
| 5.85 | 1.76 | 0.24 | 0.58 |

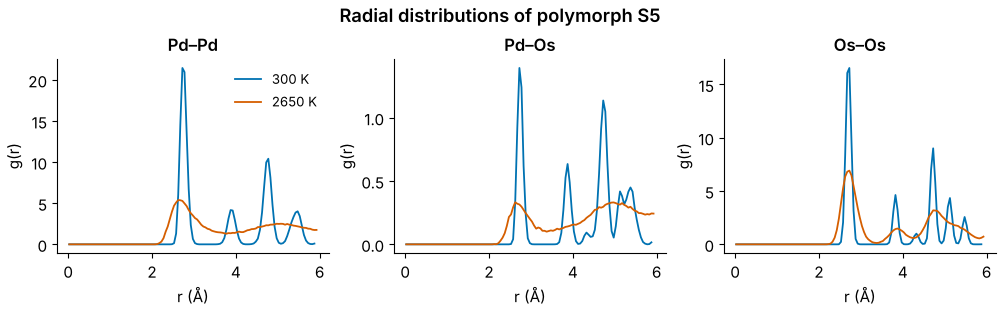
The radial distribution of each pair of elements in polymorph S5, at 300 and 2650 K.

The number of neighbours is the integral of 4πr²ρ g(r) out to the minimum after the first peak, on the finer steps. A peak under 0.8 doesn't count, and a pair is left out unless g(r), smoothed, then falls to under 1 and under 0.6 of the peak within the range gathered.

| T (K) | Pair | Peak (Å) | Height | Minimum (Å) | Of the second round the first | Of the first round the second |
| --- | --- | --- | --- | --- | --- | --- |
| 300 | Pd–Pd | 2.73 | 21.5 | 3.25 | 11.00 | 11.00 |
| 900 | Pd–Pd | 2.73 | 12.9 | 3.40 | 11.01 | 11.01 |
| 1475 | Pd–Pd | 2.73 | 9.6 | 3.45 | 11.07 | 11.07 |
| 2050 | Pd–Pd | 2.73 | 8.1 | 3.50 | 11.13 | 11.13 |
| 300 | Pd–Os | 2.73 | 1.4 | 3.20 | 1.00 | 0.60 |
| 300 | Os–Os | 2.73 | 16.5 | 3.20 | 11.40 | 11.40 |
| 900 | Os–Os | 2.73 | 11.4 | 3.35 | 11.40 | 11.40 |
| 1475 | Os–Os | 2.73 | 9.1 | 3.35 | 11.40 | 11.40 |
| 2050 | Os–Os | 2.73 | 7.8 | 3.35 | 11.40 | 11.40 |
| 2650 | Os–Os | 2.73 | 6.9 | 3.40 | 11.42 | 11.42 |

### Vibrational spectra

Each element's spectrum is the power of the Fourier transform of its velocities, in overlapping windows of 4 ps, with the frequencies corrected for the time step. For comparison the 1440 harmonic modes of the same box were found at 0 K by finite displacements, up to 7.2 THz, and none is imaginary beyond 0.3i THz. The difference between the two is from expansion and anharmonic motion.

The spectrum of Pd in 1/THz, smoothed by a Gaussian of σ = 0.15 THz, up to 8.1 THz and without the empty rows:

| THz | Harmonic | 300 K | 900 K | 1475 K | 2050 K | 2650 K |
| --- | --- | --- | --- | --- | --- | --- |
| 0.12 | 0.003 | 0.000 | 0.000 | 0.002 | 0.001 | 0.110 |
| 0.38 | 0.001 | 0.003 | 0.002 | 0.006 | 0.005 | 0.117 |
| 0.62 | 0.007 | 0.009 | 0.006 | 0.011 | 0.010 | 0.121 |
| 0.88 | 0.007 | 0.009 | 0.007 | 0.012 | 0.018 | 0.128 |
| 1.12 | 0.002 | 0.006 | 0.013 | 0.019 | 0.037 | 0.139 |
| 1.38 | 0.014 | 0.014 | 0.027 | 0.037 | 0.063 | 0.148 |
| 1.62 | 0.032 | 0.031 | 0.046 | 0.058 | 0.087 | 0.152 |
| 1.88 | 0.057 | 0.049 | 0.064 | 0.073 | 0.104 | 0.154 |
| 2.12 | 0.059 | 0.063 | 0.074 | 0.091 | 0.122 | 0.156 |
| 2.38 | 0.061 | 0.082 | 0.090 | 0.117 | 0.152 | 0.158 |
| 2.62 | 0.079 | 0.110 | 0.121 | 0.154 | 0.188 | 0.160 |
| 2.88 | 0.112 | 0.142 | 0.174 | 0.195 | 0.213 | 0.159 |
| 3.12 | 0.165 | 0.191 | 0.232 | 0.230 | 0.226 | 0.155 |
| 3.38 | 0.255 | 0.229 | 0.264 | 0.253 | 0.232 | 0.151 |
| 3.62 | 0.263 | 0.253 | 0.282 | 0.264 | 0.237 | 0.146 |
| 3.88 | 0.289 | 0.277 | 0.279 | 0.260 | 0.229 | 0.143 |
| 4.12 | 0.292 | 0.277 | 0.246 | 0.234 | 0.207 | 0.138 |
| 4.38 | 0.263 | 0.247 | 0.209 | 0.200 | 0.184 | 0.133 |
| 4.62 | 0.207 | 0.209 | 0.188 | 0.180 | 0.169 | 0.129 |
| 4.88 | 0.180 | 0.188 | 0.183 | 0.169 | 0.162 | 0.127 |
| 5.12 | 0.194 | 0.180 | 0.173 | 0.162 | 0.163 | 0.122 |
| 5.38 | 0.176 | 0.163 | 0.169 | 0.169 | 0.169 | 0.117 |
| 5.62 | 0.155 | 0.166 | 0.189 | 0.186 | 0.171 | 0.109 |
| 5.88 | 0.184 | 0.207 | 0.213 | 0.189 | 0.163 | 0.100 |
| 6.12 | 0.267 | 0.249 | 0.213 | 0.172 | 0.142 | 0.090 |
| 6.38 | 0.307 | 0.252 | 0.178 | 0.142 | 0.114 | 0.080 |
| 6.62 | 0.220 | 0.194 | 0.123 | 0.105 | 0.087 | 0.070 |
| 6.88 | 0.109 | 0.105 | 0.072 | 0.072 | 0.065 | 0.061 |
| 7.12 | 0.033 | 0.039 | 0.039 | 0.048 | 0.048 | 0.053 |
| 7.38 | 0.004 | 0.013 | 0.023 | 0.033 | 0.036 | 0.045 |
| 7.62 | 0.000 | 0.007 | 0.017 | 0.025 | 0.029 | 0.037 |
| 7.88 | 0.000 | 0.005 | 0.013 | 0.019 | 0.023 | 0.031 |
| 8.12 | 0.000 | 0.004 | 0.010 | 0.015 | 0.018 | 0.027 |

The spectrum of Os in 1/THz, smoothed by a Gaussian of σ = 0.15 THz, up to 8.1 THz and without the empty rows:

| THz | Harmonic | 300 K | 900 K | 1475 K | 2050 K | 2650 K |
| --- | --- | --- | --- | --- | --- | --- |
| 0.12 | 0.005 | 0.000 | 0.000 | 0.000 | 0.000 | 0.002 |
| 0.38 | 0.001 | 0.001 | 0.001 | 0.003 | 0.002 | 0.004 |
| 0.62 | 0.004 | 0.005 | 0.003 | 0.005 | 0.004 | 0.007 |
| 0.88 | 0.004 | 0.005 | 0.003 | 0.005 | 0.005 | 0.011 |
| 1.12 | 0.001 | 0.002 | 0.006 | 0.006 | 0.008 | 0.018 |
| 1.38 | 0.006 | 0.003 | 0.010 | 0.008 | 0.012 | 0.024 |
| 1.62 | 0.007 | 0.004 | 0.010 | 0.011 | 0.017 | 0.035 |
| 1.88 | 0.006 | 0.009 | 0.017 | 0.021 | 0.031 | 0.051 |
| 2.12 | 0.022 | 0.027 | 0.032 | 0.040 | 0.048 | 0.065 |
| 2.38 | 0.037 | 0.046 | 0.046 | 0.055 | 0.059 | 0.078 |
| 2.62 | 0.047 | 0.050 | 0.053 | 0.061 | 0.070 | 0.100 |
| 2.88 | 0.045 | 0.053 | 0.067 | 0.075 | 0.101 | 0.136 |
| 3.12 | 0.067 | 0.080 | 0.104 | 0.119 | 0.153 | 0.185 |
| 3.38 | 0.122 | 0.132 | 0.163 | 0.192 | 0.216 | 0.235 |
| 3.62 | 0.190 | 0.199 | 0.240 | 0.269 | 0.273 | 0.268 |
| 3.88 | 0.253 | 0.262 | 0.289 | 0.300 | 0.297 | 0.279 |
| 4.12 | 0.287 | 0.298 | 0.280 | 0.284 | 0.296 | 0.278 |
| 4.38 | 0.285 | 0.292 | 0.264 | 0.271 | 0.292 | 0.281 |
| 4.62 | 0.289 | 0.274 | 0.274 | 0.283 | 0.299 | 0.280 |
| 4.88 | 0.285 | 0.285 | 0.296 | 0.310 | 0.308 | 0.267 |
| 5.12 | 0.299 | 0.306 | 0.314 | 0.307 | 0.285 | 0.248 |
| 5.38 | 0.313 | 0.307 | 0.304 | 0.275 | 0.255 | 0.239 |
| 5.62 | 0.306 | 0.277 | 0.268 | 0.261 | 0.265 | 0.236 |
| 5.88 | 0.259 | 0.255 | 0.271 | 0.276 | 0.255 | 0.203 |
| 6.12 | 0.255 | 0.283 | 0.294 | 0.241 | 0.169 | 0.133 |
| 6.38 | 0.319 | 0.289 | 0.213 | 0.134 | 0.080 | 0.076 |
| 6.62 | 0.233 | 0.174 | 0.082 | 0.051 | 0.038 | 0.048 |
| 6.88 | 0.050 | 0.047 | 0.022 | 0.023 | 0.024 | 0.033 |
| 7.12 | 0.003 | 0.007 | 0.010 | 0.015 | 0.018 | 0.025 |
| 7.38 | 0.000 | 0.003 | 0.007 | 0.012 | 0.015 | 0.021 |
| 7.62 | 0.000 | 0.002 | 0.006 | 0.010 | 0.013 | 0.017 |
| 7.88 | 0.000 | 0.002 | 0.005 | 0.008 | 0.011 | 0.014 |
| 8.12 | 0.000 | 0.002 | 0.005 | 0.007 | 0.010 | 0.013 |

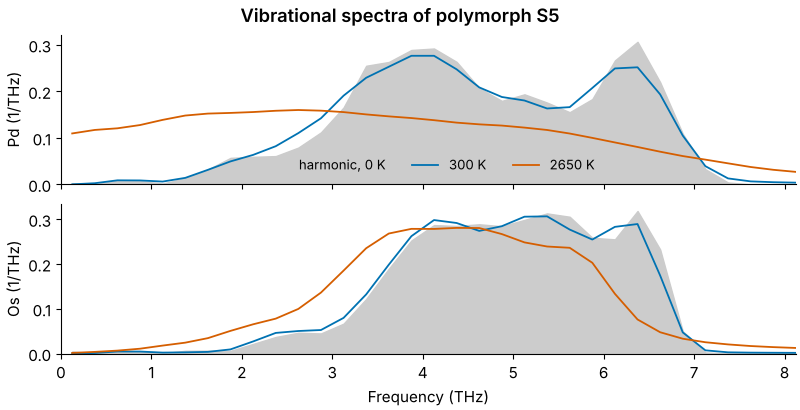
Each element's vibrational spectrum in polymorph S5, from its velocities at 300 and 2650 K, over the harmonic spectrum of the same box at 0 K (grey). Each curve has an area of 1.

Each element's mean frequency is the first moment of its spectrum before smoothing, from 0.2 THz to a quarter above the highest harmonic mode. Broad tails count in it, so it can rise while the peaks fall. The table has it in THz, with the error from the scatter between parts of the run, and its change from the harmonic one.

| Element | Harmonic | 300 K | 900 K | 1475 K | 2050 K | 2650 K |
| --- | --- | --- | --- | --- | --- | --- |
| Pd | 4.65 | 4.60 ± 0.01 (−0.9%) | 4.46 ± 0.01 (−4.0%) | 4.37 ± 0.01 (−6.0%) | 4.21 ± 0.01 (−9.3%) | 3.60 ± 0.01 (−22.6%) |
| Os | 4.95 | 4.91 ± 0.01 (−0.9%) | 4.79 ± 0.02 (−3.3%) | 4.68 ± 0.01 (−5.4%) | 4.57 ± 0.01 (−7.7%) | 4.43 ± 0.04 (−10.5%) |
